# Simulated properties of ZrBClO3, polymorph S2

The nominal charges in ZrBClO3 are Zr +4, B +3, Cl -1 and O -2. A structure search gave the polymorphs and their orderings their names. “The learned potential” is the interatomic potential of that search. These logs supplement a report on the compound, whose other calculations supply the inputs that aren't derived here.

S2, an ordered state, as relaxed in r²SCAN+rVV10 with no U, in fractional coordinates:
P21/c; a 10.249, b 5.719, c 6.469, α 90.0, β 108.4, γ 90.0
Zr 4e 0.835 0.377 0.417
B 4e 0.132 0.417 0.067
Cl 4e 0.603 0.014 0.801
O 4e 0.841 0.451 0.746
O 4e 0.067 0.206 0.034
O 4e 0.160 0.549 0.907
Zr has 7 Cl/O at 2.11–2.34 Å; B has 3 O at 1.37–1.38 Å.
By those neighbours, the Zr polyhedra share edges with one another and form sheets; no two B share an anion. All the bonds between cations and anions together form sheets.

A calculation below may use another cell or other axes, or relax the structure again.

## Thermal expansion and heat capacity of polymorph S2

The phonons here are calculated in the learned interatomic potential that was used for the structure search.

A harmonic crystal doesn't expand. A real one does because its frequencies change with strain, so that straining it can lower the phonons' free energy at the cost of some elastic energy. Two routes are taken. The first expands to first order about the static structure, which gives every direction. The second finds the least of the free energy over several volumes, which also gives the bulk modulus against temperature, but it keeps the static shape of the cell at each volume. Neither includes the change of frequency that the phonons' own amplitudes bring.

### Polymorph S2

The structure (P2_1/c, 24 atoms) was taken from DFT and relaxed again in the learned potential, since phonons need a structure at rest in the forces that are used. Its volume went from 14.993 to 15.023 Å³ per atom, a change of 0.2%, and the furthest that an atom moved within the cell was 0.038 Å. The conventional cell is then a = 10.290, b = 5.714 and c = 6.459 Å, with α = 90.0°, β = 108.3° and γ = 90.0°.

The force constants come from moving each of the 24 atoms of the primitive cell by ±0.02 Å along three axes, in a supercell of 2952 atoms. On a mesh of 10×10×6 wave vectors, which avoids Γ, the frequencies reach 43.38 THz and average 14.37 THz. As interpolated, the lowest is imaginary, at 0.27i THz, and the 0.01% of the modes that are imaginary or under 0.1 THz are left out of every sum.

The softest interpolated modes were calculated again in supercells that hold their wave vectors, which are given in the conventional cell's reciprocal axes.

| q | Atoms in the supercell | Lowest mode as interpolated (THz) | Calculated directly (THz) |
| --- | --- | --- | --- |
| (−1/16, −1/16, 1/8) | 384 | 0.35i | 0.40 |
| (1/2, 0, 0) | 48 | 0.33i | 0.46 |

The mesh's modes are spread as follows, per atom of the crystal. Each mode is divided among the elements by their shares of its kinetic energy.

| Frequency (THz) | All | B | O | Cl | Zr |
| --- | --- | --- | --- | --- | --- |
| 0.00 to 1.45 | 0.0369 | 0.0015 | 0.0071 | 0.0157 | 0.0127 |
| 1.45 to 2.89 | 0.3382 | 0.0030 | 0.0239 | 0.2754 | 0.0359 |
| 2.89 to 4.34 | 0.1842 | 0.0034 | 0.0269 | 0.0574 | 0.0965 |
| 4.34 to 5.79 | 0.1151 | 0.0042 | 0.0392 | 0.0071 | 0.0646 |
| 5.79 to 7.23 | 0.3285 | 0.0199 | 0.1982 | 0.0155 | 0.0949 |
| 7.23 to 8.68 | 0.2119 | 0.0138 | 0.1261 | 0.0104 | 0.0616 |
| 8.68 to 10.12 | 0.1182 | 0.0067 | 0.0876 | 0.0016 | 0.0223 |
| 10.12 to 11.57 | 0.2067 | 0.0126 | 0.1086 | 0.0518 | 0.0337 |
| 11.57 to 13.02 | 0.2628 | 0.0143 | 0.1480 | 0.0559 | 0.0446 |
| 13.02 to 14.46 | 0.1494 | 0.0183 | 0.1045 | 0.0074 | 0.0193 |
| 14.46 to 15.91 | 0.0494 | 0.0084 | 0.0329 | 0.0012 | 0.0068 |
| 15.91 to 17.36 | 0.0553 | 0.0065 | 0.0483 | 0.0000 | 0.0004 |
| 17.36 to 18.80 | 0.1081 | 0.0113 | 0.0949 | 0.0001 | 0.0017 |
| 18.80 to 20.25 | 0.0108 | 0.0047 | 0.0060 | 0.0000 | 0.0001 |
| 20.25 to 21.69 | 0.1769 | 0.0543 | 0.1207 | 0.0001 | 0.0019 |
| 21.69 to 23.14 | 0.1472 | 0.0766 | 0.0694 | 0.0001 | 0.0011 |
| 28.93 to 30.37 | 0.0678 | 0.0011 | 0.0664 | 0.0000 | 0.0003 |
| 30.37 to 31.82 | 0.0989 | 0.0011 | 0.0972 | 0.0000 | 0.0006 |
| 34.71 to 36.16 | 0.0611 | 0.0432 | 0.0179 | 0.0000 | 0.0000 |
| 36.16 to 37.60 | 0.1028 | 0.0700 | 0.0323 | 0.0000 | 0.0004 |
| 37.60 to 39.05 | 0.0638 | 0.0478 | 0.0157 | 0.0000 | 0.0002 |
| 39.05 to 40.50 | 0.0392 | 0.0290 | 0.0101 | 0.0000 | 0.0001 |
| 40.50 to 41.94 | 0.0417 | 0.0302 | 0.0113 | 0.0000 | 0.0001 |
| 41.94 to 43.39 | 0.0249 | 0.0180 | 0.0068 | 0.0000 | 0.0001 |

#### Heat capacity and entropy

With x = hν/kT, a mode adds k·x²eˣ/(eˣ − 1)² to the heat capacity, k[x/(eˣ − 1) − ln(1 − e⁻ˣ)] to the entropy, and hν/2 + kT ln(1 − e⁻ˣ) to the free energy. These are averaged over the mesh, and given per atom. The mean square frequency is 332.43 THz², which corresponds to a Debye temperature of (h/k)·√(5⟨ν²⟩/3) = 1130 K.

| T (K) | Free energy (meV) | Energy (meV) | Entropy (k) | Cv (k) | Cv (J/(g K)) |
| --- | --- | --- | --- | --- | --- |
| 0 | 89.16 | 89.16 | 0.0000 | 0.0000 | 0.0000 |
| 30 | 89.10 | 89.30 | 0.0776 | 0.1826 | 0.0491 |
| 40 | 89.01 | 89.51 | 0.1451 | 0.2914 | 0.0784 |
| 50 | 88.85 | 89.80 | 0.2215 | 0.3965 | 0.1066 |
| 75 | 88.15 | 90.93 | 0.4305 | 0.6493 | 0.1746 |
| 100 | 86.99 | 92.59 | 0.6501 | 0.8854 | 0.2381 |
| 125 | 85.35 | 94.73 | 0.8710 | 1.0981 | 0.2953 |
| 150 | 83.24 | 97.30 | 1.0882 | 1.2854 | 0.3457 |
| 200 | 77.65 | 103.53 | 1.5019 | 1.5916 | 0.4281 |
| 250 | 70.34 | 110.92 | 1.8835 | 1.8276 | 0.4915 |
| 300 | 61.46 | 119.21 | 2.2338 | 2.0137 | 0.5416 |
| 350 | 51.13 | 128.22 | 2.5558 | 2.1635 | 0.5819 |
| 400 | 39.47 | 137.81 | 2.8529 | 2.2854 | 0.6147 |
| 450 | 26.58 | 147.88 | 3.1281 | 2.3853 | 0.6415 |
| 500 | 12.54 | 158.34 | 3.3838 | 2.4677 | 0.6637 |
| 600 | −18.65 | 180.18 | 3.8455 | 2.5932 | 0.6975 |
| 700 | −53.57 | 202.93 | 4.2522 | 2.6814 | 0.7212 |
| 800 | −91.81 | 226.32 | 4.6147 | 2.7451 | 0.7383 |
| 900 | −133.00 | 250.19 | 4.9409 | 2.7921 | 0.7510 |
| 1000 | −176.88 | 274.41 | 5.2370 | 2.8276 | 0.7605 |

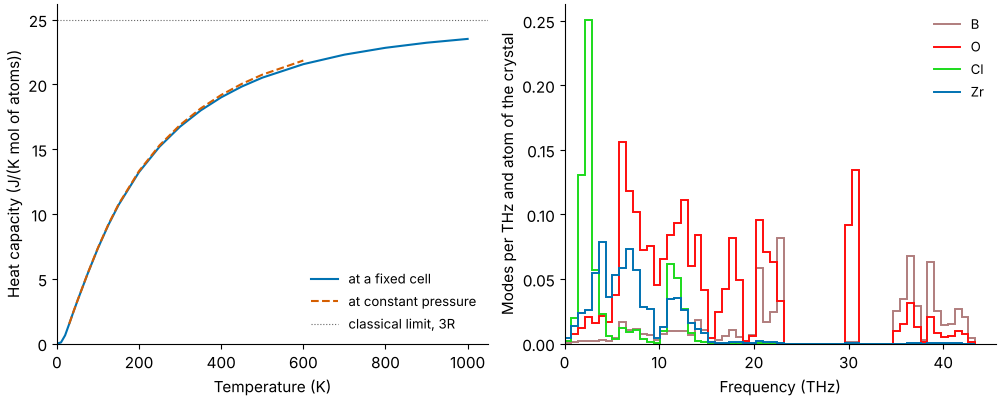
The lattice's heat capacity in S2 (left), and the density of the phonons from which it comes, divided among the elements by their shares of each mode's kinetic energy (right). The curve at constant pressure ends before the strain from warming passes 1.7% in the mean or 3% in one direction.

#### Stiffness

The cell was strained by ±0.6% in each of the six Voigt directions, with shears as engineering strains, and its atoms were relaxed each time. x, y and z are the Cartesian axes in which the conventional cell's unit vectors are a = (1.000, 0.000, −0.001), b = (0.000, 1.000, 0.000), c = (−0.313, 0.000, 0.950). Stresses are in GPa, and positive in tension.

| Strain | xx | yy | zz | yz | xz | xy | Energy (meV/atom) | Largest shift (Å) |
| --- | --- | --- | --- | --- | --- | --- | --- | --- |
| +xx | 0.112 | 0.072 | 0.164 | 0.000 | −0.044 | 0.000 | 0.037 | 0.022 |
| −xx | −0.125 | −0.078 | −0.168 | 0.000 | 0.047 | 0.000 | 0.040 | 0.022 |
| +yy | 0.077 | 0.994 | 0.280 | 0.000 | −0.075 | 0.000 | 0.279 | 0.044 |
| −yy | −0.073 | −0.989 | −0.271 | 0.000 | 0.073 | 0.000 | 0.283 | 0.045 |
| +zz | 0.159 | 0.270 | 1.309 | 0.000 | −0.396 | 0.000 | 0.377 | 0.012 |
| −zz | −0.173 | −0.281 | −1.395 | 0.000 | 0.423 | 0.000 | 0.394 | 0.012 |
| +yz | −0.001 | 0.003 | −0.002 | 0.365 | 0.001 | −0.100 | 0.108 | 0.005 |
| −yz | −0.001 | 0.003 | −0.002 | −0.365 | 0.001 | 0.100 | 0.108 | 0.005 |
| +xz | −0.047 | −0.074 | −0.415 | 0.000 | 0.172 | 0.000 | 0.054 | 0.015 |
| −xz | 0.044 | 0.074 | 0.405 | 0.000 | −0.173 | 0.000 | 0.053 | 0.015 |
| +xy | −0.001 | 0.001 | 0.000 | −0.100 | −0.001 | 0.093 | 0.031 | 0.009 |
| −xy | −0.001 | 0.001 | 0.000 | 0.100 | −0.001 | −0.093 | 0.031 | 0.009 |

Each column of the stiffness is the difference between two such stresses over 0.012. So C₁₁ = (0.112 − (−0.125))/0.012 = 19.8 GPa. Making the matrix symmetric and giving it the relaxed structure's symmetry changes no entry by more than 0.1 GPa.

| C (GPa) | xx | yy | zz | yz | xz | xy |
| --- | --- | --- | --- | --- | --- | --- |
| xx | 19.8 | 12.5 | 27.7 | 0.0 | −7.6 | 0.0 |
| yy | 12.5 | 165.2 | 45.9 | 0.0 | −12.3 | 0.0 |
| zz | 27.7 | 45.9 | 225.4 | 0.0 | −68.3 | 0.0 |
| yz | 0.0 | 0.0 | 0.0 | 60.8 | 0.0 | −16.7 |
| xz | −7.6 | −12.3 | −68.3 | 0.0 | 28.8 | 0.0 |
| xy | 0.0 | 0.0 | 0.0 | −16.7 | 0.0 | 15.5 |

Its least eigenvalue is 7.3 GPa, so it resists every strain. Its inverse is the compliance S, and one over the sum of S's upper left nine entries is the static bulk modulus under even pressure, 16.4 GPa.

#### Grüneisen parameters

The force constants were calculated again in each of the twelve strained cells. A mode with eigenvector e and angular frequency ω then has γᵢ = −⟨e|∂D/∂εᵢ|e⟩/(2ω²) = −∂ln ω/∂εᵢ, where D is the dynamical matrix, and its volume parameter is the mean of γ along x, y and z. The optical modes at Γ are these. Each tensor is given the relaxed structure's symmetry, since a supercell can have less. Modes within 0.005 THz share their mean. No separate long-range electric term is added to the phonons, so the splitting of longitudinal from transverse optical modes is missing at Γ and rough near it.

| Mode | THz | Mostly | γ xx | γ yy | γ zz | γ volume |
| --- | --- | --- | --- | --- | --- | --- |
| 4 | 1.67 | Cl 81% | −1.13 | −1.11 | −3.41 | −1.88 |
| 5 | 1.71 | Cl 99% | −1.11 | −2.48 | −1.50 | −1.69 |
| 6 | 1.82 | Zr 59% | 0.60 | 0.57 | 2.16 | 1.11 |
| 7 | 2.29 | Cl 89% | −1.77 | −2.69 | −2.32 | −2.26 |
| 8 | 2.51 | Cl 97% | 7.22 | 0.76 | 0.65 | 2.88 |
| 9 | 2.64 | Cl 91% | 2.00 | 0.66 | 0.96 | 1.21 |
| 10 | 2.70 | Cl 97% | 6.30 | 0.39 | 1.32 | 2.67 |
| 11 | 2.74 | Cl 79% | 0.92 | 0.65 | −1.75 | −0.06 |
| 12 | 2.90 | Cl 75% | −0.38 | 0.33 | −1.18 | −0.41 |
| 13 | 3.26 | Zr 68% | 0.38 | 0.80 | −1.76 | −0.20 |
| 14 | 3.54 | Zr 67% | 0.27 | −0.03 | 0.61 | 0.29 |
| 15 | 4.53 | Zr 63% | 0.59 | 0.61 | 0.29 | 0.50 |
| 16 | 4.97 | Zr 58% | 0.10 | −0.42 | −1.03 | −0.45 |
| 17 | 5.85 | O 75% | 0.01 | −0.90 | −0.63 | −0.51 |
| 18 | 5.86 | O 86% | −0.24 | −2.99 | −2.02 | −1.75 |
| 19 | 5.91 | Zr 82% | 0.11 | 0.35 | 1.16 | 0.54 |
| 20 | 6.05 | O 82% | 0.02 | 0.55 | −1.25 | −0.23 |
| 21 | 6.55 | Zr 48% | 0.08 | −0.74 | 1.18 | 0.17 |
| 22 | 6.59 | Zr 84% | 0.12 | 0.76 | 0.44 | 0.44 |
| 23 | 6.66 | O 92% | −0.08 | −1.15 | −1.76 | −1.00 |
| 24 | 7.03 | O 74% | 0.03 | −1.07 | −1.01 | −0.68 |
| 25 | 7.07 | O 79% | −0.20 | 0.34 | −1.39 | −0.42 |
| 26 | 7.34 | Zr 91% | 0.22 | 0.24 | 2.09 | 0.85 |
| 27 | 7.99 | O 54% | −0.22 | −0.27 | −0.63 | −0.37 |
| 28 | 8.32 | O 73% | 0.02 | −0.53 | −0.36 | −0.29 |
| 29 | 8.52 | O 70% | 0.06 | 1.27 | 0.60 | 0.64 |
| 30 | 8.72 | O 76% | 0.36 | −0.26 | 3.50 | 1.20 |
| 31 | 8.81 | O 66% | 0.37 | −0.08 | 3.79 | 1.36 |
| 32 | 10.05 | O 95% | 0.08 | 1.05 | 0.11 | 0.41 |
| 33 | 10.64 | O 87% | 0.24 | 2.95 | −0.39 | 0.93 |
| 34 | 11.02 | O 48% | 0.32 | 1.36 | 0.16 | 0.61 |
| 35 | 11.14 | O 77% | 0.54 | 0.82 | 4.62 | 1.99 |
| 36 | 11.22 | Cl 65% | −0.14 | 0.12 | −0.11 | −0.04 |
| 37 | 11.34 | O 81% | 0.48 | 0.69 | 3.88 | 1.69 |
| 38 | 11.36 | Cl 64% | 0.29 | 0.27 | −0.24 | 0.11 |
| 39 | 12.05 | O 42% | 0.22 | 0.88 | 0.06 | 0.39 |
| 40 | 12.06 | O 83% | 0.26 | 0.74 | 2.05 | 1.02 |
| 41 | 12.47 | O 79% | 0.12 | 1.50 | −0.25 | 0.46 |
| 42 | 12.51 | O 90% | 0.16 | 0.50 | 1.28 | 0.65 |
| 43 | 12.53 | O 84% | 0.23 | 1.97 | −0.03 | 0.72 |
| 44 | 12.70 | O 55% | 0.04 | 1.63 | 0.09 | 0.58 |
| 45 | 13.01 | Cl 61% | 0.21 | −0.26 | −0.09 | −0.05 |
| 46 | 13.02 | O 62% | 0.03 | 1.68 | −0.37 | 0.45 |
| 47 | 14.04 | O 80% | 0.14 | 1.99 | 0.17 | 0.77 |
| 48 | 14.10 | O 76% | 0.04 | 1.28 | −0.05 | 0.43 |
| 49 | 15.81 | O 90% | 0.03 | 0.45 | 0.47 | 0.32 |
| 50 | 16.15 | O 88% | 0.07 | 0.34 | 0.73 | 0.38 |
| 51 | 18.66 | O 90% | 0.03 | 0.60 | 0.50 | 0.38 |
| 52 | 18.89 | O 90% | 0.06 | 0.61 | 0.62 | 0.43 |
| 53 | 20.51 | B 72% | −0.07 | −0.02 | −0.22 | −0.10 |
| 54 | 20.68 | O 75% | −0.05 | −0.01 | −0.15 | −0.07 |
| 55 | 20.83 | O 89% | 0.06 | 0.50 | 0.20 | 0.25 |
| 56 | 21.64 | O 50% | −0.03 | 0.16 | 0.14 | 0.09 |
| 57 | 21.72 | O 85% | 0.05 | 0.38 | 0.42 | 0.28 |
| 58 | 21.89 | O 88% | 0.03 | 0.11 | 0.28 | 0.14 |
| 59 | 22.55 | B 77% | −0.04 | −0.18 | −0.17 | −0.13 |
| 60 | 22.96 | B 73% | −0.01 | −0.13 | −0.08 | −0.08 |
| 61 | 29.87 | O 98% | 0.16 | 0.52 | 1.36 | 0.68 |
| 62 | 30.24 | O 99% | 0.14 | 0.51 | 1.28 | 0.64 |
| 63 | 30.37 | O 97% | 0.13 | 0.52 | 1.19 | 0.61 |
| 64 | 30.86 | O 98% | 0.12 | 0.53 | 1.15 | 0.60 |
| 65 | 34.71 | B 71% | 0.09 | 0.93 | 0.68 | 0.57 |
| 66 | 35.17 | B 73% | 0.08 | 0.82 | 0.65 | 0.52 |
| 67 | 36.50 | B 68% | 0.09 | 0.99 | 0.63 | 0.57 |
| 68 | 37.11 | B 69% | 0.08 | 0.89 | 0.53 | 0.50 |
| 69 | 39.06 | B 73% | 0.11 | 0.99 | 0.98 | 0.70 |
| 70 | 39.09 | B 77% | 0.08 | 0.85 | 0.97 | 0.63 |
| 71 | 40.02 | B 72% | 0.09 | 0.86 | 1.01 | 0.65 |
| 72 | 40.02 | B 75% | 0.09 | 0.86 | 1.01 | 0.65 |

Over the whole mesh, with the branches numbered by frequency at each wave vector:

| Branch | Range (THz) | Mean γ | Its standard deviation | Heat capacity at 300 K (k) | Mostly |
| --- | --- | --- | --- | --- | --- |
| 1 | 0.27i to 1.94 | −0.65 | 1.78 | 0.990 | Cl 52% |
| 2 | 0.39 to 2.03 | −0.23 | 1.12 | 0.994 | Cl 79% |
| 3 | 0.65 to 2.12 | 0.05 | 1.12 | 0.993 | Cl 80% |
| 4 | 1.50 to 2.33 | 0.33 | 1.00 | 0.991 | Cl 73% |
| 5 | 1.69 to 2.52 | 0.79 | 1.09 | 0.989 | Cl 80% |
| 6 | 1.88 to 2.59 | 0.88 | 1.01 | 0.988 | Cl 84% |
| 7 | 2.30 to 2.79 | 0.53 | 0.63 | 0.986 | Cl 85% |
| 8 | 2.45 to 2.84 | 1.10 | 0.61 | 0.985 | Cl 88% |
| 9 | 2.52 to 3.12 | 0.63 | 0.46 | 0.983 | Cl 78% |
| 10 | 2.64 to 3.27 | 0.49 | 0.76 | 0.981 | Cl 57% |
| 11 | 2.71 to 4.00 | 0.09 | 0.45 | 0.975 | Zr 52% |
| 12 | 2.96 to 4.05 | 0.02 | 0.31 | 0.973 | Zr 56% |
| 13 | 3.16 to 5.00 | 0.49 | 0.48 | 0.966 | Zr 61% |
| 14 | 3.56 to 5.10 | 0.38 | 0.40 | 0.961 | Zr 64% |
| 15 | 4.36 to 5.60 | 0.11 | 0.26 | 0.947 | Zr 52% |
| 16 | 4.95 to 5.85 | −0.04 | 0.47 | 0.939 | Zr 52% |
| 17 | 5.19 to 6.05 | −0.10 | 0.74 | 0.930 | O 55% |
| 18 | 5.86 to 6.12 | −0.17 | 0.44 | 0.926 | O 65% |
| 19 | 5.89 to 6.32 | −0.40 | 0.73 | 0.923 | O 62% |
| 20 | 6.12 to 6.53 | −0.28 | 0.45 | 0.919 | O 63% |
| 21 | 6.29 to 6.85 | −0.28 | 0.51 | 0.913 | O 62% |
| 22 | 6.51 to 6.97 | −0.01 | 0.52 | 0.909 | O 56% |
| 23 | 6.69 to 7.29 | 0.03 | 0.49 | 0.903 | O 54% |
| 24 | 6.93 to 7.40 | 0.13 | 0.49 | 0.899 | O 54% |
| 25 | 7.08 to 7.56 | −0.17 | 0.27 | 0.893 | O 64% |
| 26 | 7.20 to 7.65 | 0.12 | 0.44 | 0.890 | O 53% |
| 27 | 7.44 to 8.26 | 0.28 | 0.45 | 0.881 | O 54% |
| 28 | 7.60 to 8.33 | 0.01 | 0.41 | 0.874 | O 57% |
| 29 | 8.11 to 9.07 | 0.50 | 0.40 | 0.860 | O 65% |
| 30 | 8.52 to 9.16 | 0.76 | 0.34 | 0.851 | O 74% |
| 31 | 8.79 to 10.00 | 0.91 | 0.39 | 0.834 | O 71% |
| 32 | 8.88 to 10.08 | 0.63 | 0.38 | 0.828 | O 80% |
| 33 | 10.33 to 10.75 | 0.96 | 0.14 | 0.794 | O 70% |
| 34 | 10.51 to 11.17 | 0.97 | 0.17 | 0.785 | O 62% |
| 35 | 10.82 to 11.52 | 0.90 | 0.46 | 0.774 | O 56% |
| 36 | 11.03 to 11.60 | 0.60 | 0.41 | 0.769 | O 43% |
| 37 | 11.19 to 11.67 | 0.44 | 0.42 | 0.761 | Cl 42% |
| 38 | 11.40 to 12.00 | 0.54 | 0.44 | 0.754 | O 41% |
| 39 | 11.70 to 12.20 | 0.63 | 0.24 | 0.744 | O 53% |
| 40 | 11.88 to 12.34 | 0.52 | 0.14 | 0.736 | O 50% |
| 41 | 12.15 to 12.58 | 0.47 | 0.11 | 0.729 | O 59% |
| 42 | 12.24 to 12.67 | 0.57 | 0.06 | 0.725 | O 70% |
| 43 | 12.53 to 13.06 | 0.45 | 0.13 | 0.714 | O 64% |
| 44 | 12.72 to 13.20 | 0.48 | 0.14 | 0.704 | O 61% |
| 45 | 13.10 to 14.09 | 0.52 | 0.11 | 0.683 | O 72% |
| 46 | 13.39 to 14.32 | 0.49 | 0.14 | 0.669 | O 72% |
| 47 | 13.76 to 14.70 | 0.57 | 0.17 | 0.655 | O 69% |
| 48 | 13.98 to 15.47 | 0.56 | 0.19 | 0.647 | O 66% |
| 49 | 15.85 to 17.58 | 0.35 | 0.02 | 0.563 | O 87% |
| 50 | 16.19 to 17.68 | 0.38 | 0.01 | 0.554 | O 87% |
| 51 | 17.55 to 18.67 | 0.37 | 0.01 | 0.522 | O 88% |
| 52 | 17.78 to 18.89 | 0.41 | 0.01 | 0.515 | O 88% |
| 53 | 20.17 to 20.74 | −0.08 | 0.02 | 0.440 | B 54% |
| 54 | 20.29 to 21.05 | −0.03 | 0.08 | 0.435 | O 52% |
| 55 | 20.64 to 21.30 | 0.21 | 0.05 | 0.426 | O 85% |
| 56 | 20.80 to 21.71 | 0.25 | 0.03 | 0.414 | O 83% |
| 57 | 21.52 to 21.97 | 0.21 | 0.03 | 0.397 | O 73% |
| 58 | 21.60 to 22.34 | 0.19 | 0.05 | 0.395 | O 71% |
| 59 | 22.56 to 22.95 | −0.07 | 0.03 | 0.366 | B 72% |
| 60 | 22.78 to 22.99 | −0.06 | 0.02 | 0.363 | B 70% |
| 61 | 29.86 to 30.50 | 0.64 | 0.02 | 0.190 | O 98% |
| 62 | 30.04 to 30.51 | 0.61 | 0.02 | 0.187 | O 98% |
| 63 | 30.28 to 30.63 | 0.60 | 0.02 | 0.184 | O 98% |
| 64 | 30.51 to 30.86 | 0.59 | 0.02 | 0.181 | O 98% |
| 65 | 34.75 to 36.59 | 0.59 | 0.02 | 0.110 | B 70% |
| 66 | 35.24 to 36.78 | 0.58 | 0.03 | 0.105 | B 70% |
| 67 | 36.34 to 37.55 | 0.57 | 0.02 | 0.098 | B 68% |
| 68 | 36.42 to 38.16 | 0.55 | 0.03 | 0.095 | B 69% |
| 69 | 38.66 to 39.15 | 0.65 | 0.02 | 0.077 | B 76% |
| 70 | 38.75 to 39.65 | 0.64 | 0.02 | 0.076 | B 75% |
| 71 | 39.56 to 42.70 | 0.57 | 0.04 | 0.060 | B 73% |
| 72 | 39.97 to 43.38 | 0.56 | 0.05 | 0.057 | B 72% |

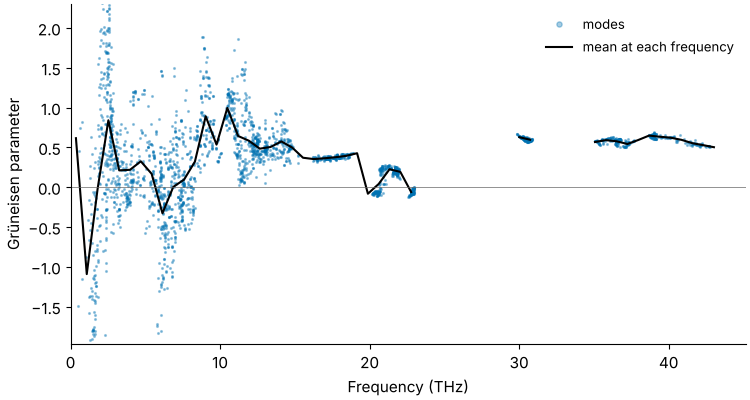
The volume Grüneisen parameters of 2,500 modes of S2 picked at random from the mesh, of which 14 lie outside the plot. A positive one softens as the crystal swells. Modes with a negative one hold 26.6% of the heat capacity at 300 K.

#### Expansion to first order

Warming at a fixed cell builds up a thermal pressure, positive in compression, whose slope with temperature is Σ c·γᵢ/V over the modes, where c is a mode's heat capacity. Letting the cell yield turns that into α = S·Σ c·γ/V. At 300 K, Cv = 2.0137 k per atom and V = 15.023 Å³ per atom, so Cv/V = 1.8507 MPa/K.

| Direction | γ, weighted by heat capacity | Thermal pressure's slope (MPa/K) | α (10⁻⁶/K) |
| --- | --- | --- | --- |
| xx | 0.467 | 0.864 | 47.76 |
| yy | 0.239 | 0.441 | −0.21 |
| zz | 0.254 | 0.470 | 5.67 |
| yz | 0.000 | 0.000 | 0.00 |
| xz | 0.079 | 0.145 | 31.08 |
| xy | 0.000 | 0.000 | 0.00 |

The first three add up to a volume coefficient of 53.2×10⁻⁶/K, and the shears are engineering strains. The tensor's principal values are −0.2, 0.6, 52.9×10⁻⁶/K. Zero-point motion alone swells the static cell by 0.69% in volume. The heat capacity at constant pressure adds T·V·α·C·α, which is 0.0158 k per atom at 300 K.

| T (K) | γ = αBV/Cv | α along a (10⁻⁶/K) | along b | along c | α volume | Volume over the static one (%) | Cp (J/(K mol of atoms)) |
| --- | --- | --- | --- | --- | --- | --- | --- |
| 30 | 1.551 | 15.78 | −1.05 | −0.70 | 15.83 | 0.700 | 1.520 |
| 40 | 1.478 | 23.79 | −1.53 | −0.89 | 24.07 | 0.720 | 2.427 |
| 50 | 1.352 | 29.50 | −1.89 | −0.98 | 29.95 | 0.747 | 3.305 |
| 75 | 1.056 | 37.48 | −2.41 | −0.95 | 38.31 | 0.834 | 5.418 |
| 100 | 0.863 | 41.34 | −2.47 | −0.76 | 42.70 | 0.936 | 7.394 |
| 125 | 0.742 | 43.56 | −2.27 | −0.54 | 45.57 | 1.046 | 9.174 |
| 150 | 0.663 | 44.96 | −1.94 | −0.33 | 47.64 | 1.163 | 10.744 |
| 200 | 0.566 | 46.54 | −1.26 | 0.02 | 50.39 | 1.409 | 13.315 |
| 250 | 0.510 | 47.32 | −0.68 | 0.31 | 52.09 | 1.665 | 15.302 |
| 300 | 0.473 | 47.73 | −0.21 | 0.56 | 53.23 | 1.929 | 16.874 |
| 350 | 0.447 | 47.94 | 0.18 | 0.77 | 54.04 | 2.197 | 18.144 |
| 400 | 0.428 | 48.04 | 0.51 | 0.96 | 54.66 | 2.469 | 19.183 |
| 450 | 0.414 | 48.09 | 0.78 | 1.13 | 55.13 | 2.743 | 20.039 |
| 500 | 0.402 | 48.11 | 1.01 | 1.27 | 55.50 | 3.020 | 20.749 |
| 600 | 0.387 | 48.10 | 1.36 | 1.50 | 56.05 | 3.578 | 21.843 |

Under 30 K the mesh is too coarse for the few modes that count. By 700 K the strain from warming has passed 1.7% in the mean or 3% in one direction, and a theory of first order gives no value.

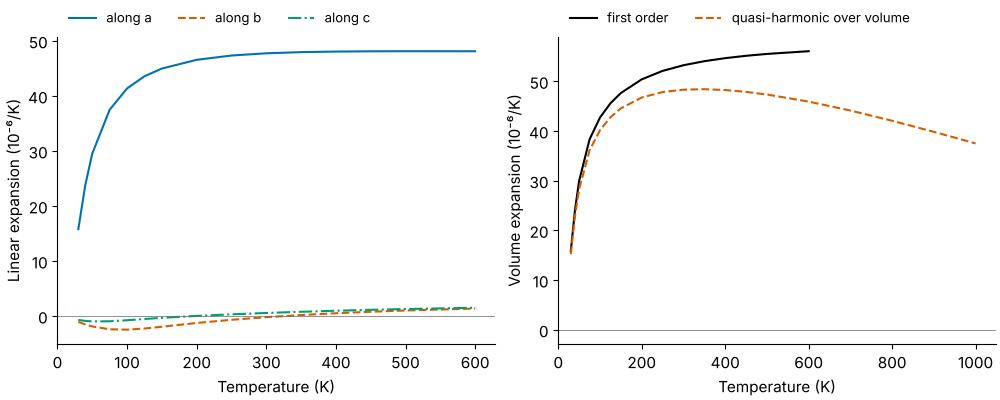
The coefficients of thermal expansion of S2, along the conventional cell's axes to first order (left) and of its volume (right). The first-order curves end before the strain from warming passes 1.7% in the mean or 3% in one direction. The quasi-harmonic curve ends where its least free energy leaves the volumes in the fit, or at 1,000 K.

#### The quasi-harmonic approximation over volume

At each of these volumes the cell's shape and the atoms were relaxed in the static potential, and the phonons were calculated again. Energies are in meV per atom, the static one being measured from the static minimum.

| Change (%) | Volume (Å³/atom) | Static energy | Static pressure (GPa) | Lowest mode (THz) | Mean (THz) | Phonons' free energy at 0 K | 300 K | 600 K | 900 K | In the fit |
| --- | --- | --- | --- | --- | --- | --- | --- | --- | --- | --- |
| −3.5 | 14.497 | 1.09 | 0.708 | 0.22i | 14.441 | 89.58 | 62.56 | −16.63 | −130.03 | yes |
| −2.0 | 14.723 | 0.34 | 0.372 | 0.25i | 14.409 | 89.39 | 62.07 | −17.52 | −131.34 | yes |
| −1.0 | 14.873 | 0.08 | 0.176 | 0.24i | 14.390 | 89.27 | 61.76 | −18.10 | −132.19 | yes |
| 0.0 | 15.023 | 0.00 | 0.000 | 0.27i | 14.372 | 89.16 | 61.46 | −18.65 | −133.00 | yes |
| 1.0 | 15.173 | 0.07 | −0.152 | 0.28i | 14.356 | 89.06 | 61.16 | −19.21 | −133.83 | yes |
| 2.0 | 15.324 | 0.28 | −0.280 | 0.29i | 14.342 | 88.97 | 60.91 | −19.66 | −134.50 | yes |
| 3.5 | 15.549 | 0.79 | −0.432 | 0.28i | 14.325 | 88.86 | 60.59 | −20.26 | −135.37 | yes |
| 5.0 | 15.774 | 1.47 | −0.538 | 0.42i | 14.312 | 88.79 | 60.33 | −20.75 | −136.09 | yes |
| 7.0 | 16.075 | 2.57 | −0.627 | 0.52i | 14.301 | 88.72 | 60.04 | −21.30 | −136.89 | yes |
| 9.5 | 16.450 | 4.08 | −0.651 | 0.56i | 14.296 | 88.69 | 59.82 | −21.72 | −137.53 | yes |

Modes that are imaginary or under 0.1 THz are left out of the sums, and take their entropy with them. So the fit uses the longest run of volumes round the static one in which a real lowest mode keeps a third of its frequency, the share that is left out changes by under 0.05%, the cell relaxed, and the results lie on smooth curves.

The static energy is fitted by a third-order Birch–Murnaghan curve, which gives the calculated pressures within 0.03 GPa, and the phonons' free energy by a parabola, which misses it at 300 K by at most 0.023 meV per atom. Their sum F is least at the equilibrium volume. There B = V·∂²F/∂V², α = (∂s/∂V)/B with s the entropy, and Cp = Cv + T·V·B·α².

| T (K) | Volume (Å³/atom) | B (GPa) | α volume (10⁻⁶/K) | The same to first order | Cp (J/(K mol of atoms)) |
| --- | --- | --- | --- | --- | --- |
| 0 | 15.1183 | 15.9 | 0.0 | 0.0 | 0.000 |
| 50 | 15.1271 | 15.8 | 28.3 | 30.0 | 3.325 |
| 75 | 15.1398 | 15.7 | 36.1 | 38.3 | 5.429 |
| 100 | 15.1540 | 15.5 | 40.2 | 42.7 | 7.399 |
| 125 | 15.1701 | 15.4 | 42.8 | 45.6 | 9.176 |
| 150 | 15.1867 | 15.3 | 44.5 | 47.6 | 10.743 |
| 200 | 15.2213 | 15.1 | 46.7 | 50.4 | 13.307 |
| 250 | 15.2575 | 14.9 | 47.8 | 52.1 | 15.286 |
| 300 | 15.2941 | 14.7 | 48.3 | 53.2 | 16.849 |
| 350 | 15.3312 | 14.5 | 48.4 | 54.0 | 18.109 |
| 400 | 15.3683 | 14.4 | 48.2 | 54.7 | 19.136 |
| 450 | 15.4054 | 14.3 | 47.9 | 55.1 | 19.979 |
| 500 | 15.4420 | 14.1 | 47.3 | 55.5 | 20.674 |
| 600 | 15.5143 | 13.9 | 45.9 | 56.1 | 21.733 |
| 700 | 15.5841 | 13.8 | 44.1 | none | 22.478 |
| 800 | 15.6515 | 13.8 | 42.0 | none | 23.013 |
| 900 | 15.7159 | 13.8 | 39.8 | none | 23.406 |
| 1000 | 15.7765 | 13.9 | 37.5 | none | 23.699 |

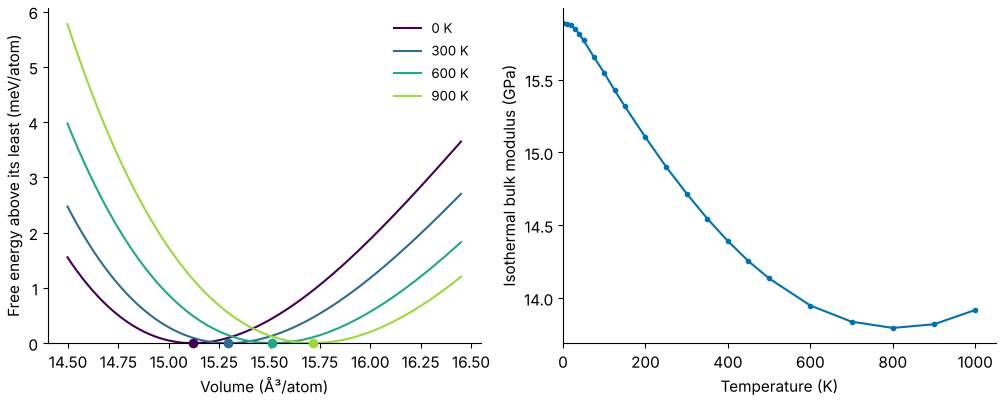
The fitted quasi-harmonic free energy of S2 against volume, each curve measured from its own lowest value, with a dot on each minimum that lies inside the range (left). The bulk modulus is the curvature at the minimum (right).

#### Error bars

The first-order calculation was repeated with a supercell of 1200 atoms, a mesh of 8×8×4 and strains of ±1.0%. Its lowest mode is 0.47i THz. At 300 K the two runs give the following.

| Run | α along a (10⁻⁶/K) | along b | along c | α volume | γ = αBV/Cv | Static B (GPa) | Cp (J/(K mol of atoms)) | Entropy (J/(K mol of atoms)) |
| --- | --- | --- | --- | --- | --- | --- | --- | --- |
| Main | 47.73 | −0.21 | 0.56 | 53.23 | 0.47 | 16.44 | 16.87 | 18.57 |
| Repeated | 47.40 | −0.08 | 0.53 | 52.97 | 0.47 | 16.47 | 16.87 | 18.55 |

The fit over volume was repeated without an outer volume.

| Fit | B (GPa) | α volume (10⁻⁶/K) |
| --- | --- | --- |
| All volumes | 14.72 | 48.31 |
| Without the smallest | 14.93 | 48.19 |
| Without the largest | 14.68 | 48.42 |

The potential was tested against r²SCAN+rVV10 in a cell of 24 atoms of S2, at rest and with every atom moved at random by about 0.06 Å along each axis, one way and then the opposite way. The part of the forces that changes sign is harmonic, and the part that keeps its sign is anharmonic.

| Part | DFT's rms force (eV/Å) | The potential's over DFT's, by least squares | Rms miss |
| --- | --- | --- | --- |
| Harmonic | 1.5729 | 1.03 | 4% |
| Anharmonic | 0.4158 | 1.05 | 5% |

Scaling each set of constants to match DFT gives a further row. The expansion goes as the cubic constants over the square of the harmonic ones, γ as their plain ratio, B as the harmonic ones, and the entropy as −1.5R times their logarithm.

| Value | Source | Arithmetic | Change |
| --- | --- | --- | --- |
| Volume expansion, first order (10⁻⁶/K) | supercell, mesh and strain | 52.97 − 53.23 | −0.26 |
| Volume expansion, first order (10⁻⁶/K) | the two theories | 48.31 − 53.23 | −4.92 |
| Volume expansion, first order (10⁻⁶/K) | the potential against DFT | 53.23 × (1.03²/1.05 − 1) | 0.55 |
| Volume expansion, quasi-harmonic over volume (10⁻⁶/K) | the two theories | 53.23 − 48.31 | 4.92 |
| Volume expansion, quasi-harmonic over volume (10⁻⁶/K) | the fit's range | 48.19 − 48.31 | −0.12 |
| Volume expansion, quasi-harmonic over volume (10⁻⁶/K) | the potential against DFT | 48.31 × (1.03²/1.05 − 1) | 0.50 |
| Grüneisen parameter, αBV/Cv | supercell, mesh and strain | 0.47 − 0.47 | 0.00 |
| Grüneisen parameter, αBV/Cv | the two theories | −4.92 × 0.0089, which is BV/Cv in 10⁶ K | −0.04 |
| Grüneisen parameter, αBV/Cv | the potential against DFT | 0.47 × (1.03/1.05 − 1) | −0.01 |
| Cp (J/(K mol of atoms)) | supercell, mesh and strain | 16.87 − 16.87 | 0.00 |
| Cp (J/(K mol of atoms)) | the expansion's bar | 2 × 4.96/53.64 × 0.13, which is Cp − Cv; 53.64 is the sum of the principal expansions without their signs | 0.02 |
| Vibrational entropy (J/(K mol of atoms)) | supercell, mesh and strain | 18.55 − 18.57 | −0.02 |
| Vibrational entropy (J/(K mol of atoms)) | the potential against DFT | 1.5R × ln 1.03 | 0.37 |
| Static bulk modulus (GPa) | supercell, mesh and strain | 16.47 − 16.44 | 0.03 |
| Static bulk modulus (GPa) | the potential against DFT | 16.44 × (1/1.03 − 1) | −0.48 |
| Bulk modulus, quasi-harmonic over volume (GPa) | the fit's range | 14.93 − 14.72 | 0.21 |
| Bulk modulus, quasi-harmonic over volume (GPa) | the potential against DFT | 14.72 × (1/1.03 − 1) | −0.43 |

A value's bar is the root of the sum of the squares of its changes, and at least one in the last place that is printed.

### The polymorph's values

| At 300 K | Value | Error bar | The bar covers |
| --- | --- | --- | --- |
| Volume expansion, first order (10⁻⁶/K) | 53.2 | ±5.0 | supercell, mesh and strain; the two theories; the potential against DFT |
| Volume expansion, quasi-harmonic over volume (10⁻⁶/K) | 48.3 | ±4.9 | the two theories; the fit's range; the potential against DFT |
| Grüneisen parameter, αBV/Cv | 0.47 | ±0.04 | supercell, mesh and strain; the two theories; the potential against DFT |
| Cp (J/(K mol of atoms)) | 16.87 | ±0.02 | supercell, mesh and strain; the expansion's bar |
| Vibrational entropy (J/(K mol of atoms)) | 18.57 | ±0.37 | supercell, mesh and strain; the potential against DFT |
| Static bulk modulus (GPa) | 16.4 | ±0.5 | supercell, mesh and strain; the potential against DFT |
| Bulk modulus, quasi-harmonic over volume (GPa) | 14.7 | ±0.5 | the fit's range; the potential against DFT |
| Cp (J/(g K)) | 0.546 | ±0.001 | supercell, mesh and strain; the expansion's bar |
| Debye temperature of the hot limit, from the mean square frequency (K) | 1130 | not calculated | nothing |

The linear expansion of S2 at 300 K, to first order and in 10⁻⁶/K, is:

| Run | Along a | Along b | Along c | Least principal value | Middle | Greatest |
| --- | --- | --- | --- | --- | --- | --- |
| Main | 47.7 | −0.2 | 0.6 | −0.2 | 0.6 | 52.9 |
| Repeated with other settings | 47.4 | −0.1 | 0.5 | −0.1 | 0.5 | 52.5 |

As a test, six supercells were drawn from the harmonic phonons' own distribution of displacements, with zero-point motion. This is the rms force that the harmonic constants miss in them, as a share of the whole, at the first of 100, 300 and 600 K where it passes 40%. The test's supercell is smaller than the phonons', and has harmonic constants of its own. A large share need not shift an element's mean frequency much.

| T (K) | All atoms of S2 | B | O | Cl | Zr |
| --- | --- | --- | --- | --- | --- |
| 600 | 29% | 25% | 27% | 50% | 34% |

No bar covers anharmonicity beyond the quasi-harmonic level or the functional's error. The test against DFT enters only as overall ratios of the forces in a fixed cell, and strains nothing, so the potential's error can be far over these bars, most of all in the bulk modulus. With the force constants interpolated between the supercell's own wave vectors, S2 has imaginary modes down to 0.35i THz, which are left out of any sum that meets them. At q = (−1/16, −1/16, 1/8) in the conventional cell's reciprocal axes, interpolation gives 0.35i THz, and a supercell that holds that wave vector gives 0.40 THz. So that mode is an artefact of the interpolation. False softness tends to overstate the atoms' thermal motion, and makes other values that hang on the lowest modes less sure. For Cl in S2 50% of the rms force isn't harmonic at 600 K, so that element's motion is rough from there. No separate long-range electric term is added to the phonons, so the splitting of longitudinal from transverse optical modes is missing at Γ and rough near it. Values above room temperature assume that the phase survives.

## Thermal conductivity of the lattice of polymorph S2

The phonons here are calculated in the learned interatomic potential that was used for the structure search.

Phonons carry heat in two ways. Each mode travels as a particle until it is scattered, which gives κ = Σ c·v·v·τ/V from its heat capacity c, group velocity v and lifetime τ. Where branches lie closer together than their widths, heat also passes between them like a wave. That second part, the coherence, comes from the terms of the Green–Kubo formula that join two different branches at one wave vector, each weighted by a Lorentzian of their difference in frequency with the sum of their widths. It is negligible in simple crystals, but its share grows with temperature, and it can dominate in large or soft cells. Both need the modes' widths, and so the cubic part of the energy.

### Polymorph S2

The structure (24 atoms in the primitive cell) is at rest in the potential, and its harmonic constants come from a supercell of 2952 atoms.

#### How anharmonic it is

Six supercells were drawn at each temperature from the harmonic phonons' own distribution of displacements, with zero-point motion and without modes under 0.3 THz. The measure is the rms of the force that the harmonic constants miss, over the rms of the whole force. The test's supercell is smaller than the phonons', and has harmonic constants of its own. Perturbation theory is taken here to be rough where that passes 0.4.

| T (K) | All atoms | B | O | Cl | Zr |
| --- | --- | --- | --- | --- | --- |
| 100 | 0.206 | 0.213 | 0.206 | 0.175 | 0.168 |
| 300 | 0.220 | 0.203 | 0.217 | 0.354 | 0.241 |
| 600 | 0.287 | 0.252 | 0.268 | 0.498 | 0.337 |

#### Third-order force constants

Each atom of the primitive cell was moved by ±0.03 Å along each axis, together with each atom within 5.18 Å of it, in a supercell of 144 atoms. That took 36,000 supercells. From the force F on a third atom, Φ = −[F(+,+) − F(+,−) − F(−,+) + F(−,−)]/(4h²), where h is the step. The constants were kept for the 22,464 ordered sets of three atoms, the first in the primitive cell, that all lie within that range of one another. They should not depend on the order of the three, and averaging over the orders changed them by 0.25%. They should also sum to zero over any one atom, since moving the whole crystal costs nothing. The cut-off breaks that rule slightly, and restoring it changed them by 0.79%.

#### Widths

A mode decays into two others, or merges with one, at a rate given by the golden rule, and its width is that rate over 2π. The sum runs over a mesh of 288 wave vectors, of which 70 are distinct, with tetrahedra for the conservation of energy. Natural isotopes add a width that doesn't depend on temperature. Widths here are full widths in THz, and a lifetime is τ = 1/(2π × width). These are the optical modes at Γ. The rule fails for a mode that is wider than its frequency, and overstates the isotopes' width in a flat branch. No separate long-range electric term is added to the phonons, so the splitting of longitudinal from transverse optical modes is missing at Γ and rough near it.

| Mode | THz | Width at 100 K | 300 K | 600 K | From isotopes | Lifetime at 300 K (ps) |
| --- | --- | --- | --- | --- | --- | --- |
| 4 | 1.67 | 0.0025 | 0.0105 | 0.0224 | 0.0017 | 13.1 |
| 5 | 1.71 | 0.0028 | 0.0109 | 0.0229 | 0.0021 | 12.2 |
| 6 | 1.82 | 0.0019 | 0.0089 | 0.0192 | 0.0001 | 17.7 |
| 7 | 2.29 | 0.0040 | 0.0178 | 0.0375 | 0.0017 | 8.20 |
| 8 | 2.51 | 0.0093 | 0.0319 | 0.0652 | 0.0050 | 4.31 |
| 9 | 2.64 | 0.0089 | 0.0338 | 0.0698 | 0.0100 | 3.64 |
| 10 | 2.70 | 0.0115 | 0.0374 | 0.0756 | 0.0035 | 3.89 |
| 11 | 2.74 | 0.0118 | 0.0490 | 0.1025 | 0.0067 | 2.86 |
| 12 | 2.90 | 0.0080 | 0.0352 | 0.0742 | 0.0020 | 4.28 |
| 13 | 3.26 | 0.0174 | 0.0586 | 0.1194 | 0.0009 | 2.67 |
| 14 | 3.54 | 0.0132 | 0.0610 | 0.1292 | 0.0005 | 2.59 |
| 15 | 4.53 | 0.0400 | 0.1287 | 0.2617 | 0.0013 | 1.22 |
| 16 | 4.97 | 0.0230 | 0.0748 | 0.1521 | 0.0007 | 2.11 |
| 17 | 5.85 | 0.0385 | 0.1342 | 0.2777 | 0.0004 | 1.18 |
| 18 | 5.86 | 0.0243 | 0.0843 | 0.1751 | 0.0002 | 1.88 |
| 19 | 5.91 | 0.0058 | 0.0348 | 0.0803 | 0.0016 | 4.37 |
| 20 | 6.05 | 0.0229 | 0.0926 | 0.1970 | 0.0018 | 1.69 |
| 21 | 6.55 | 0.0103 | 0.0427 | 0.0931 | 0.0014 | 3.61 |
| 22 | 6.59 | 0.0132 | 0.0712 | 0.1668 | 0.0019 | 2.18 |
| 23 | 6.66 | 0.0215 | 0.0874 | 0.1871 | 0.0008 | 1.80 |
| 24 | 7.03 | 0.0253 | 0.1117 | 0.2419 | 0.0011 | 1.41 |
| 25 | 7.07 | 0.0162 | 0.0524 | 0.1085 | 0.0022 | 2.92 |
| 26 | 7.34 | 0.0079 | 0.0422 | 0.0952 | 0.0068 | 3.24 |
| 27 | 7.99 | 0.0223 | 0.0786 | 0.1627 | 0.0029 | 1.95 |
| 28 | 8.32 | 0.0299 | 0.0901 | 0.1902 | 0.0007 | 1.75 |
| 29 | 8.52 | 0.0260 | 0.1177 | 0.2685 | 0.0012 | 1.34 |
| 30 | 8.72 | 0.0245 | 0.0845 | 0.1750 | 0.0020 | 1.84 |
| 31 | 8.81 | 0.0287 | 0.0924 | 0.1892 | 0.0029 | 1.67 |
| 32 | 10.05 | 0.0138 | 0.0594 | 0.1361 | 0.0001 | 2.67 |
| 33 | 10.64 | 0.0945 | 0.3387 | 0.7514 | 0.0024 | 0.467 |
| 34 | 11.02 | 0.0831 | 0.2812 | 0.5939 | 0.0109 | 0.545 |
| 35 | 11.14 | 0.0784 | 0.2340 | 0.4825 | 0.0041 | 0.669 |
| 36 | 11.22 | 0.0297 | 0.0851 | 0.1772 | 0.0334 | 1.34 |
| 37 | 11.34 | 0.0672 | 0.1913 | 0.3899 | 0.0018 | 0.824 |
| 38 | 11.36 | 0.0368 | 0.1009 | 0.2038 | 0.0251 | 1.26 |
| 39 | 12.05 | 0.0525 | 0.1502 | 0.3105 | 0.0103 | 0.992 |
| 40 | 12.06 | 0.0527 | 0.2092 | 0.4738 | 0.0016 | 0.755 |
| 41 | 12.47 | 0.1357 | 0.3215 | 0.6344 | 0.0032 | 0.490 |
| 42 | 12.51 | 0.0691 | 0.2022 | 0.4209 | 0.0026 | 0.777 |
| 43 | 12.53 | 0.1208 | 0.3192 | 0.6371 | 0.0031 | 0.494 |
| 44 | 12.70 | 0.0604 | 0.1599 | 0.3224 | 0.0032 | 0.976 |
| 45 | 13.01 | 0.0358 | 0.0840 | 0.1631 | 0.0243 | 1.47 |
| 46 | 13.02 | 0.0626 | 0.1538 | 0.3051 | 0.0051 | 1.00 |
| 47 | 14.04 | 0.0783 | 0.2066 | 0.4225 | 0.0069 | 0.746 |
| 48 | 14.10 | 0.0799 | 0.1875 | 0.3700 | 0.0109 | 0.802 |
| 49 | 15.81 | 0.0902 | 0.1873 | 0.3633 | 0.0000 | 0.850 |
| 50 | 16.15 | 0.0702 | 0.1428 | 0.2786 | 0.0009 | 1.11 |
| 51 | 18.66 | 0.0921 | 0.1686 | 0.3165 | 0.0020 | 0.933 |
| 52 | 18.89 | 0.0955 | 0.1804 | 0.3466 | 0.0003 | 0.881 |
| 53 | 20.51 | 0.0348 | 0.0613 | 0.1133 | 0.4707 | 0.299 |
| 54 | 20.68 | 0.3212 | 0.5140 | 0.9150 | 0.0558 | 0.279 |
| 55 | 20.83 | 0.2603 | 0.3945 | 0.6927 | 0.0162 | 0.388 |
| 56 | 21.64 | 0.3556 | 0.5119 | 0.8847 | 0.0896 | 0.265 |
| 57 | 21.72 | 0.1758 | 0.2610 | 0.4549 | 0.0163 | 0.574 |
| 58 | 21.89 | 0.1905 | 0.2833 | 0.4962 | 0.0167 | 0.531 |
| 59 | 22.55 | 0.0352 | 0.0593 | 0.1107 | 0.0000 | 2.68 |
| 60 | 22.96 | 0.0312 | 0.0524 | 0.0968 | 1.2081 | 0.126 |
| 61 | 29.87 | 0.0850 | 0.1542 | 0.2974 | 0.0044 | 1.00 |
| 62 | 30.24 | 0.0755 | 0.1384 | 0.2665 | 0.0278 | 0.958 |
| 63 | 30.37 | 0.0512 | 0.1568 | 0.3602 | 0.0315 | 0.845 |
| 64 | 30.86 | 0.0668 | 0.1412 | 0.2901 | 0.0018 | 1.11 |
| 65 | 34.71 | 0.0597 | 0.1895 | 0.4119 | 0.0000 | 0.840 |
| 66 | 35.17 | 0.0610 | 0.1430 | 0.2878 | 0.3198 | 0.344 |
| 67 | 36.50 | 0.0512 | 0.1767 | 0.3856 | 2.1830 | 0.0674 |
| 68 | 37.11 | 0.1580 | 0.2812 | 0.4972 | 0.6737 | 0.167 |
| 69 | 39.06 | 0.1150 | 0.2007 | 0.3548 | 2.2676 | 0.0645 |
| 70 | 39.09 | 0.0995 | 0.2000 | 0.3673 | 1.5284 | 0.0921 |
| 71 | 40.02 | 0.0678 | 0.1572 | 0.2985 | 0.2817 | 0.363 |
| 72 | 40.02 | 0.0700 | 0.1510 | 0.2825 | 0.2925 | 0.359 |

Over the whole mesh at 300 K, with the branches numbered by frequency and the means weighted by heat capacity:

| Branch | Mean THz | Heat capacity (kJ/(m³ K)) | Mean speed (km/s) | Mean width (THz) | Particle conductivity (mW/(m K)) |
| --- | --- | --- | --- | --- | --- |
| 1 | 1.23 | 37.4 | 1.986 | 0.0191 | 1467.6 |
| 2 | 1.64 | 37.9 | 1.318 | 0.0219 | 662.0 |
| 3 | 1.82 | 37.9 | 1.223 | 0.0244 | 479.5 |
| 4 | 2.03 | 38.0 | 1.225 | 0.0260 | 270.0 |
| 5 | 2.31 | 37.9 | 0.870 | 0.0320 | 150.8 |
| 6 | 2.42 | 37.8 | 0.556 | 0.0330 | 89.2 |
| 7 | 2.56 | 37.8 | 0.675 | 0.0356 | 78.3 |
| 8 | 2.66 | 37.7 | 0.469 | 0.0417 | 15.1 |
| 9 | 2.83 | 37.6 | 0.759 | 0.0406 | 64.7 |
| 10 | 2.99 | 37.6 | 0.894 | 0.0413 | 70.3 |
| 11 | 3.40 | 37.4 | 1.406 | 0.0526 | 140.8 |
| 12 | 3.60 | 37.2 | 1.041 | 0.0634 | 84.8 |
| 13 | 4.04 | 37.0 | 1.868 | 0.0755 | 134.3 |
| 14 | 4.29 | 36.8 | 2.471 | 0.0823 | 266.4 |
| 15 | 5.05 | 36.3 | 1.753 | 0.1122 | 70.3 |
| 16 | 5.44 | 36.0 | 1.806 | 0.0898 | 105.4 |
| 17 | 5.83 | 35.6 | 1.364 | 0.0854 | 81.6 |
| 18 | 6.00 | 35.5 | 0.595 | 0.1021 | 13.1 |
| 19 | 6.15 | 35.3 | 0.825 | 0.0811 | 26.6 |
| 20 | 6.31 | 35.2 | 1.086 | 0.0786 | 40.6 |
| 21 | 6.55 | 35.0 | 1.172 | 0.0766 | 45.5 |
| 22 | 6.70 | 34.8 | 0.967 | 0.0762 | 29.3 |
| 23 | 6.97 | 34.6 | 1.060 | 0.0780 | 34.0 |
| 24 | 7.11 | 34.4 | 0.978 | 0.0781 | 32.4 |
| 25 | 7.32 | 34.2 | 0.710 | 0.0915 | 18.5 |
| 26 | 7.45 | 34.1 | 0.763 | 0.0964 | 17.6 |
| 27 | 7.78 | 33.7 | 1.357 | 0.0947 | 42.0 |
| 28 | 7.97 | 33.5 | 1.099 | 0.0952 | 32.4 |
| 29 | 8.47 | 32.9 | 0.978 | 0.1104 | 24.1 |
| 30 | 8.78 | 32.6 | 1.031 | 0.1147 | 25.0 |
| 31 | 9.29 | 32.0 | 1.230 | 0.1356 | 29.2 |
| 32 | 9.48 | 31.7 | 1.329 | 0.1012 | 39.7 |
| 33 | 10.52 | 30.4 | 0.691 | 0.2996 | 3.5 |
| 34 | 10.78 | 30.1 | 0.836 | 0.2350 | 5.9 |
| 35 | 11.09 | 29.7 | 0.666 | 0.2179 | 4.0 |
| 36 | 11.24 | 29.5 | 0.606 | 0.1984 | 3.8 |
| 37 | 11.46 | 29.1 | 0.723 | 0.1658 | 6.1 |
| 38 | 11.68 | 28.9 | 0.930 | 0.1618 | 14.2 |
| 39 | 11.96 | 28.5 | 0.874 | 0.1833 | 9.6 |
| 40 | 12.16 | 28.2 | 0.605 | 0.1734 | 4.9 |
| 41 | 12.36 | 27.9 | 0.691 | 0.1766 | 5.4 |
| 42 | 12.48 | 27.8 | 0.566 | 0.1865 | 3.0 |
| 43 | 12.78 | 27.3 | 0.928 | 0.2337 | 6.8 |
| 44 | 13.04 | 27.0 | 0.690 | 0.2294 | 4.5 |
| 45 | 13.61 | 26.2 | 1.145 | 0.1975 | 11.4 |
| 46 | 13.99 | 25.6 | 1.291 | 0.1960 | 17.6 |
| 47 | 14.39 | 25.1 | 1.123 | 0.2421 | 10.3 |
| 48 | 14.59 | 24.8 | 1.823 | 0.2395 | 48.0 |
| 49 | 16.86 | 21.6 | 2.111 | 0.1738 | 32.5 |
| 50 | 17.10 | 21.2 | 1.909 | 0.1852 | 25.2 |
| 51 | 18.02 | 20.0 | 1.422 | 0.2127 | 12.4 |
| 52 | 18.21 | 19.7 | 1.487 | 0.2308 | 11.6 |
| 53 | 20.41 | 16.9 | 0.587 | 0.3750 | 1.2 |
| 54 | 20.55 | 16.7 | 0.732 | 0.3979 | 1.7 |
| 55 | 20.86 | 16.3 | 0.755 | 0.3676 | 1.7 |
| 56 | 21.22 | 15.9 | 1.011 | 0.3702 | 2.6 |
| 57 | 21.75 | 15.2 | 0.469 | 0.3350 | 0.7 |
| 58 | 21.84 | 15.1 | 0.626 | 0.3069 | 2.6 |
| 59 | 22.77 | 14.0 | 0.367 | 0.8732 | 0.2 |
| 60 | 22.90 | 13.9 | 0.235 | 1.1350 | 0.0 |
| 61 | 30.16 | 7.3 | 0.674 | 0.1460 | 1.4 |
| 62 | 30.30 | 7.2 | 0.445 | 0.1410 | 0.7 |
| 63 | 30.48 | 7.1 | 0.421 | 0.1403 | 0.5 |
| 64 | 30.66 | 6.9 | 0.431 | 0.1267 | 0.7 |
| 65 | 35.55 | 4.2 | 1.876 | 0.4785 | 2.1 |
| 66 | 35.97 | 4.0 | 1.949 | 0.6802 | 2.6 |
| 67 | 36.66 | 3.8 | 1.114 | 1.2810 | 0.8 |
| 68 | 36.97 | 3.6 | 1.466 | 0.7203 | 1.9 |
| 69 | 38.90 | 3.0 | 0.647 | 1.9377 | 0.1 |
| 70 | 39.05 | 2.9 | 1.077 | 1.7192 | 0.6 |
| 71 | 41.12 | 2.3 | 3.292 | 0.6065 | 3.9 |
| 72 | 41.50 | 2.2 | 3.294 | 0.6888 | 3.3 |

The heat capacity comes to 1.85 MJ/(m³ K), and the last column to 4.95 W/(m K). The mean mode moves at 1.07 km/s and has a width of 0.15 THz, against a mean spacing between branches of 43.38/72 = 0.60 THz. Weighted by the particle conductivity, the median speed is 3.33 km/s, the median lifetime 9.8 ps and the median mean free path 25 nm.

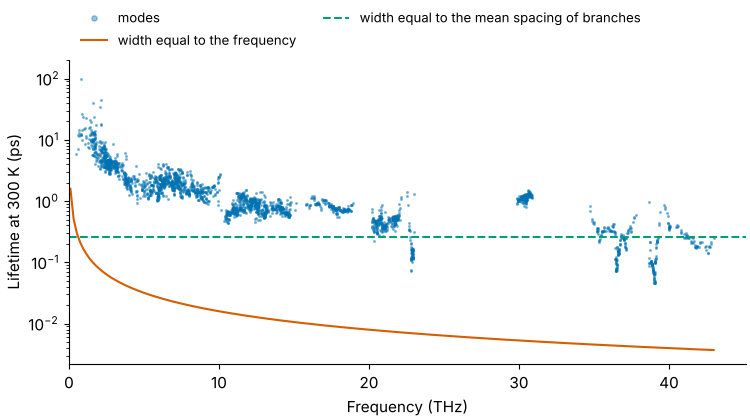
The lifetimes at 300 K of 2,500 modes of S2, picked at random from the mesh's distinct wave vectors. Modes below the dashed line overlap their neighbours, as do some above it where branches crowd. Below the solid line a mode would hardly oscillate, and none of those drawn lies there.

#### The conductivity

Conductivities are in W/(m K). x, y and z are the Cartesian axes in which the conventional cell's unit vectors are a = (1.000, 0.000, −0.001), b = (0.000, 1.000, 0.000), c = (−0.313, 0.000, 0.950).

| T (K) | xx | yy | zz | yz | xz | xy | Mean as particles | Mean between branches | Mean in total | Width ÷ frequency, capped at 100%, mean by heat capacity |
| --- | --- | --- | --- | --- | --- | --- | --- | --- | --- | --- |
| 50 | 8.854 | 49.337 | 47.048 | 0.000 | −14.103 | 0.000 | 35.034 | 0.046 | 35.079 | 0.1% |
| 100 | 4.212 | 21.155 | 22.285 | 0.000 | −6.674 | 0.000 | 15.753 | 0.131 | 15.884 | 0.4% |
| 150 | 2.792 | 13.569 | 14.471 | 0.000 | −4.312 | 0.000 | 10.098 | 0.179 | 10.277 | 0.6% |
| 200 | 2.128 | 10.122 | 10.766 | 0.000 | −3.190 | 0.000 | 7.458 | 0.214 | 7.672 | 0.9% |
| 300 | 1.502 | 6.891 | 7.264 | 0.000 | −2.128 | 0.000 | 4.951 | 0.268 | 5.219 | 1.4% |
| 400 | 1.205 | 5.355 | 5.593 | 0.000 | −1.620 | 0.000 | 3.739 | 0.311 | 4.051 | 1.8% |
| 500 | 1.033 | 4.457 | 4.612 | 0.000 | −1.321 | 0.000 | 3.021 | 0.347 | 3.367 | 2.2% |
| 600 | 0.922 | 3.865 | 3.965 | 0.000 | −1.123 | 0.000 | 2.542 | 0.376 | 2.917 | 2.6% |
| 750 | 0.815 | 3.272 | 3.321 | 0.000 | −0.925 | 0.000 | 2.059 | 0.410 | 2.469 | 3.2% |
| 900 | 0.746 | 2.873 | 2.892 | 0.000 | −0.793 | 0.000 | 1.733 | 0.437 | 2.170 | 3.8% |

At 300 K the principal values are 0.801, 6.89 and 7.97, and the terms between branches give 5% of the mean. From 300 to 600 K the mean goes as T to the power −0.84, where particles with a classical heat capacity would give −1. The value at 50 K hangs on few modes, and is the least sure.

With the heat capacity C, the mean conductivity gives the diffusivity κ/C, which sets how fast a change of temperature spreads, and the effusivity √(κC), which sets how much heat a surface takes up.

| T (K) | κ (W/(m K)) | C (MJ/(m³ K)) | Diffusivity (mm²/s) | Effusivity (W √s/(m² K)) |
| --- | --- | --- | --- | --- |
| 100 | 15.9 | 0.813 | 19.5 | 3590 |
| 300 | 5.22 | 1.85 | 2.82 | 3110 |
| 600 | 2.92 | 2.38 | 1.22 | 2640 |

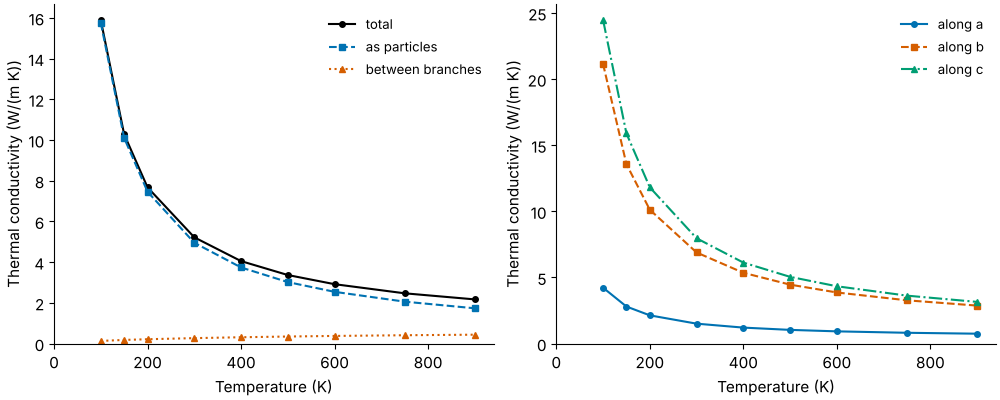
The lattice's thermal conductivity of S2, from the first run (on a mesh, with Lorentzian lines), as the mean over directions with its two parts (left), and in total along the conventional cell's axes (right).

#### Which phonons carry it

| Frequency (THz) | Particle conductivity at 300 K (mW/(m K)) |
| --- | --- |
| 0.00 to 2.17 | 2957.2 |
| 2.17 to 4.35 | 918.2 |
| 4.35 to 6.52 | 454.9 |
| 6.52 to 8.69 | 264.6 |
| 8.69 to 10.87 | 93.3 |
| 10.87 to 13.04 | 62.4 |
| 13.04 to 15.22 | 87.4 |
| 15.22 to 17.39 | 53.6 |
| 17.39 to 19.56 | 30.2 |
| 19.56 to 21.74 | 7.7 |
| 21.74 to 23.91 | 3.1 |
| 23.91 to 26.08 | 0.0 |
| 26.08 to 28.26 | 0.0 |
| 28.26 to 30.43 | 1.9 |
| 30.43 to 32.61 | 1.3 |
| 32.61 to 34.78 | 0.0 |
| 34.78 to 36.95 | 5.5 |
| 36.95 to 39.13 | 2.1 |
| 39.13 to 41.30 | 6.4 |
| 41.30 to 43.47 | 1.4 |

| Mean free path up to (nm) | Share of the particle conductivity |
| --- | --- |
| 0.48 | 0.3% |
| 0.96 | 1.6% |
| 1.9 | 5.3% |
| 3.9 | 14.4% |
| 7.7 | 26.9% |
| 15 | 40.7% |
| 31 | 53.4% |
| 62 | 62.3% |
| 124 | 71.9% |
| 247 | 73.4% |

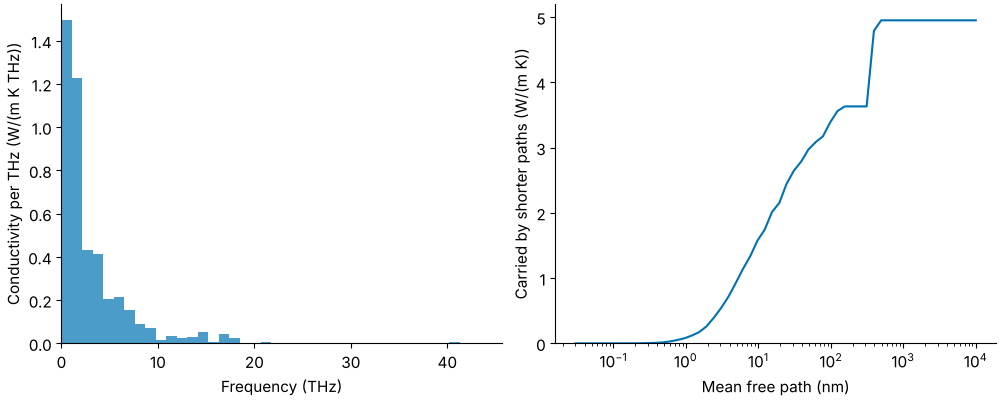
Which phonons of S2 carry the particle part of the conductivity at 300 K, by frequency (left) and accumulated over mean free path (right). Half of it comes from under 1.7 THz, and half from paths shorter than 25 nm.

Walls a distance L apart add a rate of about v/L to each mode. This is the mean conductivity with them, taking the terms between branches as unchanged, beside that of an isotopically pure crystal.

| T (K) | Large crystal | L = 10 nm | L = 30 nm | L = 100 nm | L = 1,000 nm | No isotopes |
| --- | --- | --- | --- | --- | --- | --- |
| 100 | 15.9 | 1.96 | 3.69 | 6.20 | 11.4 | 17.1 |
| 300 | 5.22 | 1.94 | 2.72 | 3.53 | 4.75 | 5.36 |
| 600 | 2.92 | 1.58 | 1.96 | 2.33 | 2.80 | 3.01 |

#### Convergence

At 300 K, as means over directions in W/(m K):

| Run | Wave vectors | Range of the constants (Å) | As particles | Between branches | Total |
| --- | --- | --- | --- | --- | --- |
| Main | 288 | 5.18 | 4.951 | 0.268 | 5.219 |
| Coarser mesh | 100 | 5.18 | 3.633 | 0.273 | 3.906 |
| Coarser mesh and shorter range | 100 | 4.27 | 3.379 | 0.274 | 3.653 |

The bar below also uses the test against r²SCAN+rVV10 that was made for the thermal expansion, in which the potential's harmonic forces were 1.03 times DFT's, and its anharmonic ones 1.05 times.

The runs' differences give an error bar on the mean at 300 K. Where the finer mesh gives more, what a mesh misses is taken to go as its spacing. The particle part goes as the harmonic constants to the power 3.5, over the square of the cubic ones, and the coherence roughly as the root of the harmonic ones. Scaling each set to match DFT's forces gives the last two rows.

| Source | Arithmetic | Change (W/(m K)) |
| --- | --- | --- |
| Mesh, carried on to an endless one | (5.219 − 3.906)/(∛(288/100) − 1) | 3.106 |
| Range of the constants | 3.653 − 3.906 | −0.253 |
| The potential against DFT, in the particle part | 4.951 × (1.05²/1.03^3.5 − 1) | −0.029 |
| The potential against DFT, in the coherence | 0.268 × (1/√1.03 − 1) | −0.004 |

The root of the sum of their squares is 3.116 W/(m K).

A finite mesh misses the longest sound waves, and relaxation times treat collisions that keep the crystal momentum as if they resisted the flow. Both tend to make the value too low, and leaving out four-phonon scattering and defects makes it too high.

### The polymorph's values

At 300 K the mean is 5 ± 3 W/(m K). That bar is the mean's alone, and covers the mesh and the range of the third-order constants, and the potential's difference from DFT. It doesn't cover the harmonic supercell's size, four-phonon scattering, the shift of frequencies with temperature or defects, which may matter more.

At 300 K S2 conducts 1.51, 6.89 and 7.97 W/(m K) along its conventional axes a, b and c. Half of its particle part comes from mean free paths under 25 nm, and grains of 30 nm would bring the mean down to 2.72 W/(m K).

A screw axis or glide plane pairs bands on the zone's faces. Where the mesh has points there, their heat can be counted as coherence, so that share may be too high and the particle part too low. The total is hardly affected, but the figures for grains and free paths rest on the particle part. In S2 a coarser mesh changes the value at 300 K by −25%, so it isn't converged to better than that. In S2 a single mode and its images carry 21% of the particle part, which a finer mesh may change. With the force constants interpolated between the supercell's own wave vectors, S2 has imaginary modes down to 0.35i THz, which are left out of any sum that meets them. At q = (−1/16, −1/16, 1/8) in the conventional cell's reciprocal axes, interpolation gives 0.35i THz, and a supercell that holds that wave vector gives 0.40 THz. So that mode is an artefact of the interpolation. False softness tends to overstate the atoms' thermal motion, and makes other values that hang on the lowest modes less sure. For Cl in S2 50% of the rms force isn't harmonic at 600 K, so that element's motion is rough from there. No separate long-range electric term is added to the phonons, so the splitting of longitudinal from transverse optical modes is missing at Γ and rough near it. The values are for a perfect crystal, and assume that the phase survives at each temperature.



Further known sources of error: the mesh of k-points or wave vectors.

## Inelastic neutron scattering of polymorph S2

The phonons here are calculated in the learned interatomic potential that was used for the structure search.

A neutron that creates a phonon loses that phonon's energy, so the scattering at each momentum transfer Q maps the spectrum. For one mode of angular frequency ω and eigenvector e, the strength is |Σ b·exp(−Q·U·Q/2)·(Q·e)/√m|²·(n + 1)·ħ/(2ω). Σ runs over the primitive cell's N atoms, b is the natural element's coherent scattering length in pymatgen's table, U the atom's mean square displacement, m its mass and n the mode's occupation. The dynamical matrix is taken at Q with the atoms' positions in its phases, so e already holds the phase factor through which the atoms interfere. S(Q, E) is the sum of the strengths in an energy bin, averaged over the directions of Q, and divided by N and by the bin's width. Modes under 0.1 THz are left out.

### Polymorph S2

The phonons are the learned potential's, from a supercell of 2952 atoms. In each of 40 shells of Q, 0.25 1/Å thick, 100 vectors were drawn at random. The table gives S(Q, E) in thousandths of fm² per meV and atom, averaged over ranges of Q in 1/Å. Empty rows are skipped. Below the optical modes the scattering comes from few of the vectors, and is the least sure. Warming fills the low modes, but its thermal factor also weakens every one-phonon line, so the warm spectrum can lie under the cold one at high energies.

| Energy (meV) | 20 K, Q 0 to 2 | 20 K, Q 2 to 4 | 20 K, Q 4 to 6 | 20 K, Q 6 to 8 | 20 K, Q 8 to 10 | 300 K, Q 2 to 10 |
| --- | --- | --- | --- | --- | --- | --- |
| 0.0 to 2.6 | 2.1 | 12.5 | 14.5 | 36.7 | 81.5 | 189.5 |
| 2.6 to 5.2 | 2.6 | 27.5 | 59.3 | 91.7 | 152.8 | 268.7 |
| 5.2 to 7.8 | 8.3 | 63.8 | 170.1 | 288.1 | 388.5 | 324.4 |
| 7.8 to 10.4 | 11.4 | 92.8 | 215.1 | 371.5 | 514.2 | 334.5 |
| 10.4 to 13.0 | 10.5 | 73.5 | 194.9 | 333.0 | 471.1 | 267.2 |
| 13.0 to 15.6 | 1.5 | 18.0 | 46.3 | 78.0 | 116.2 | 85.5 |
| 15.6 to 18.1 | 1.3 | 13.8 | 32.6 | 56.1 | 89.6 | 61.1 |
| 18.1 to 20.7 | 0.7 | 7.0 | 15.8 | 28.0 | 41.5 | 29.7 |
| 20.7 to 23.3 | 0.8 | 9.5 | 24.3 | 43.6 | 62.9 | 43.1 |
| 23.3 to 25.9 | 3.3 | 24.1 | 58.5 | 104.2 | 154.2 | 89.4 |
| 25.9 to 28.5 | 2.3 | 18.4 | 45.1 | 77.0 | 126.0 | 68.9 |
| 28.5 to 31.1 | 3.0 | 20.2 | 53.6 | 99.1 | 138.4 | 74.5 |
| 31.1 to 33.7 | 1.7 | 11.2 | 28.2 | 48.7 | 77.2 | 38.1 |
| 33.7 to 36.3 | 1.4 | 7.9 | 23.7 | 38.3 | 61.1 | 31.6 |
| 36.3 to 38.9 | 1.3 | 7.9 | 20.7 | 34.1 | 53.7 | 28.3 |
| 38.9 to 41.5 | 0.8 | 3.9 | 11.4 | 21.5 | 26.5 | 14.7 |
| 41.5 to 44.1 | 0.6 | 4.7 | 17.0 | 23.8 | 36.9 | 17.5 |
| 44.1 to 46.7 | 1.6 | 9.4 | 28.6 | 49.8 | 73.4 | 31.9 |
| 46.7 to 49.2 | 1.9 | 10.2 | 31.9 | 53.3 | 83.1 | 31.5 |
| 49.2 to 51.8 | 1.8 | 12.2 | 32.7 | 59.2 | 89.3 | 37.5 |
| 51.8 to 54.4 | 1.6 | 8.0 | 23.4 | 37.5 | 60.1 | 25.0 |
| 54.4 to 57.0 | 0.8 | 3.0 | 9.5 | 16.1 | 25.0 | 11.1 |
| 57.0 to 59.6 | 1.8 | 5.9 | 18.3 | 28.5 | 41.8 | 19.9 |
| 59.6 to 62.2 | 1.3 | 3.6 | 10.2 | 20.1 | 29.9 | 13.1 |
| 62.2 to 64.8 | 0.0 | 0.2 | 0.6 | 0.6 | 1.4 | 0.6 |
| 64.8 to 67.4 | 0.0 | 0.5 | 2.4 | 2.6 | 3.9 | 2.0 |
| 67.4 to 70.0 | 0.1 | 1.0 | 5.5 | 6.8 | 12.3 | 5.3 |
| 70.0 to 72.6 | 0.3 | 2.2 | 9.1 | 12.6 | 23.0 | 9.6 |
| 72.6 to 75.2 | 0.6 | 2.3 | 12.1 | 19.1 | 32.4 | 13.5 |
| 75.2 to 77.8 | 0.5 | 1.3 | 6.2 | 10.9 | 14.9 | 6.8 |
| 77.8 to 80.3 | 0.0 | 0.1 | 0.5 | 0.9 | 0.9 | 0.5 |
| 82.9 to 85.5 | 0.3 | 4.3 | 14.5 | 22.6 | 34.4 | 14.4 |
| 85.5 to 88.1 | 0.6 | 3.0 | 13.0 | 19.5 | 34.3 | 13.8 |
| 88.1 to 90.7 | 0.7 | 4.0 | 16.0 | 24.3 | 37.6 | 16.2 |
| 90.7 to 93.3 | 0.1 | 0.6 | 3.5 | 3.3 | 6.6 | 2.7 |
| 93.3 to 95.9 | 0.3 | 4.9 | 13.2 | 23.2 | 35.8 | 14.4 |
| 121.8 to 124.4 | 0.1 | 0.5 | 2.0 | 4.3 | 4.5 | 2.2 |
| 124.4 to 127.0 | 1.5 | 4.2 | 15.5 | 29.0 | 41.8 | 17.8 |
| 127.0 to 129.6 | 0.2 | 0.4 | 1.7 | 2.4 | 4.0 | 1.7 |
| 142.5 to 145.1 | 0.0 | 0.5 | 0.6 | 1.2 | 1.9 | 0.9 |
| 145.1 to 147.7 | 0.1 | 2.0 | 2.6 | 7.2 | 9.2 | 4.3 |
| 147.7 to 150.3 | 0.1 | 1.9 | 2.1 | 5.8 | 8.5 | 3.7 |
| 150.3 to 152.9 | 0.3 | 4.4 | 4.7 | 15.9 | 18.9 | 9.0 |
| 152.9 to 155.5 | 0.1 | 1.7 | 1.9 | 6.1 | 7.0 | 3.4 |
| 155.5 to 158.1 | 0.0 | 0.1 | 0.1 | 0.5 | 0.6 | 0.3 |
| 158.1 to 160.7 | 0.1 | 1.4 | 1.8 | 4.0 | 5.7 | 2.6 |
| 160.7 to 163.3 | 0.3 | 3.7 | 4.3 | 11.2 | 16.3 | 7.2 |
| 163.3 to 165.9 | 0.1 | 0.7 | 0.9 | 2.0 | 2.6 | 1.2 |
| 165.9 to 168.5 | 0.1 | 0.6 | 0.8 | 2.2 | 2.9 | 1.3 |
| 168.5 to 171.1 | 0.1 | 0.7 | 0.7 | 2.7 | 3.3 | 1.5 |
| 171.1 to 173.6 | 0.1 | 1.3 | 1.3 | 4.1 | 6.3 | 2.6 |
| 173.6 to 176.2 | 0.1 | 0.9 | 1.2 | 3.9 | 5.1 | 2.2 |
| 176.2 to 178.8 | 0.0 | 0.4 | 0.5 | 0.5 | 1.5 | 0.6 |
| 178.8 to 181.4 | 0.0 | 0.0 | 0.0 | 0.0 | 0.0 | 0.0 |

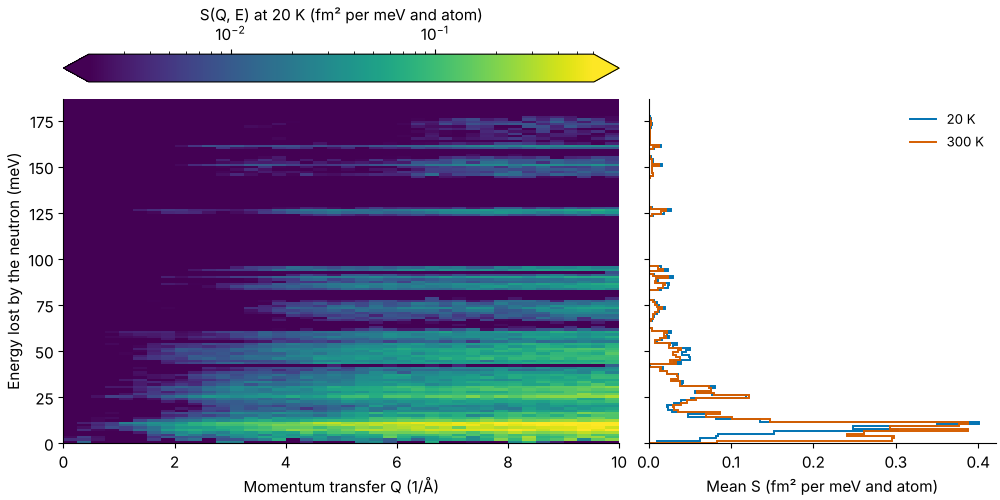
The coherent one-phonon scattering by a powder of S2 at 20 K (left, on a logarithmic scale), and its mean over Q from 2 to 10 1/Å at two temperatures (right). The speckle comes from sampling 100 vectors in each shell of Q.

These are the peaks of the mean spectrum at 20 K. A peak is a bin, 1.30 meV wide, that stands over three combined standard errors above the dip between it and any higher one. The search starts after the first bin that lies wholly above 0.1 THz, and at most the ten highest are listed.

| Energy (meV) | THz | S (fm² per meV and atom) | Standard error of S over ten batches of directions |
| --- | --- | --- | --- |
| 7.1 | 1.72 | 0.3032 | ±0.0081 |
| 11.0 | 2.66 | 0.4012 | ±0.0065 |
| 16.2 | 3.92 | 0.0676 | ±0.0018 |
| 25.3 | 6.11 | 0.1186 | ±0.0034 |
| 30.5 | 7.36 | 0.0801 | ±0.0018 |
| 35.6 | 8.62 | 0.0361 | ±0.0010 |
| 43.4 | 10.50 | 0.0399 | ±0.0013 |
| 46.0 | 11.12 | 0.0500 | ±0.0008 |
| 51.2 | 12.38 | 0.0506 | ±0.0013 |
| 90.1 | 21.78 | 0.0296 | ±0.0011 |

### Limits

As a test, six supercells were drawn from the harmonic phonons' own distribution of displacements, with zero-point motion. This is the rms force that the harmonic constants miss in them, as a share of the whole, at the first of 100, 300 and 600 K where it passes 40%. The test's supercell is smaller than the phonons', and has harmonic constants of its own. A large share need not shift an element's mean frequency much.

| T (K) | All atoms of S2 | B | O | Cl | Zr |
| --- | --- | --- | --- | --- | --- |
| 600 | 29% | 25% | 27% | 50% | 34% |

The bars cover the sampling alone. Incoherent scattering, absorption, scattering by several phonons and the modes' widths are left out, as is which Q and E an instrument can reach. With the force constants interpolated between the supercell's own wave vectors, S2 has imaginary modes down to 0.35i THz, which are left out of any sum that meets them. At q = (−1/16, −1/16, 1/8) in the conventional cell's reciprocal axes, interpolation gives 0.35i THz, and a supercell that holds that wave vector gives 0.40 THz. So that mode is an artefact of the interpolation. False softness tends to overstate the atoms' thermal motion, and makes other values that hang on the lowest modes less sure. For Cl in S2 50% of the rms force isn't harmonic at 600 K, so that element's motion is rough from there. No separate long-range electric term is added to the phonons, so the splitting of longitudinal from transverse optical modes is missing at Γ and rough near it. Neutrons are strongly absorbed by natural B, and that absorption is left out.

## Local structure and the atoms' vibrations of polymorph S2

The phonons here are calculated in the learned interatomic potential that was used for the structure search.

Total scattering and X-ray absorption fine structure see distances between atoms, blurred by vibration. Neighbours tend to move together, so the blur is less than their separate motions would give. For two atoms joined by the unit vector d, the mean square relative displacement is σ² = d·U₁·d + d·U₂·d − 2⟨(d·u₁)(d·u₂)⟩, where U is an atom's own mean square displacement and the last term is summed over all the phonons with their phases.

### Polymorph S2

The phonons are the learned potential's, from a supercell of 2952 atoms and a mesh of 10×10×6 wave vectors. Distances are those of its static structure, with no thermal expansion.

#### Near contacts

Each row is a set of contacts that symmetry makes equal, in the first shell of its two elements. Two elements are listed if their shortest distance is within 1.25 times the larger of their nearest-neighbour distances. A shell ends at the widest gap in their distances that begins within 1.35 times the shortest. σ² is in Å². The last column is the share of the two atoms' separate motion at 300 K that their moving together removes.

| Pair | Length (Å) | In the primitive cell | σ² at 20 K | σ² at 100 K | σ² at 200 K | σ² at 300 K | σ² at 450 K | σ² at 600 K | Correlation |
| --- | --- | --- | --- | --- | --- | --- | --- | --- | --- |
| B–O | 1.369 | 4 | 0.0021 | 0.0021 | 0.0022 | 0.0022 | 0.0023 | 0.0025 | 81% |
| B–O | 1.376 | 8 | 0.0022 | 0.0022 | 0.0022 | 0.0023 | 0.0024 | 0.0026 | 75% |
| Zr–O | 2.103 | 4 | 0.0024 | 0.0025 | 0.0027 | 0.0032 | 0.0042 | 0.0052 | 72% |
| Zr–O | 2.151 | 8 | 0.0023 | 0.0024 | 0.0029 | 0.0035 | 0.0046 | 0.0058 | 54% |
| Zr–O | 2.176 | 8 | 0.0028 | 0.0028 | 0.0032 | 0.0039 | 0.0051 | 0.0064 | 58% |
| Zr–O | 2.292 | 4 | 0.0034 | 0.0037 | 0.0048 | 0.0062 | 0.0086 | 0.0111 | 74% |
| Zr–Cl | 2.336 | 4 | 0.0017 | 0.0017 | 0.0019 | 0.0023 | 0.0031 | 0.0040 | 89% |

Where a shell is narrow, a measurement sees its thermal σ² and the static variance of its lengths added together. By kind, and split at any gap of over 0.2 Å, these are:

| Pair | Contacts in the primitive cell | Mean length (Å) | Static variance (Å²) | Thermal σ² at 20 K (Å²) | At 300 K | Range of lengths (Å) | Range of σ² at 300 K |
| --- | --- | --- | --- | --- | --- | --- | --- |
| B–O | 12 | 1.374 | 0.0000 | 0.0022 | 0.0022 | 1.369 to 1.376 | 0.0022 to 0.0023 |
| Zr–O | 24 | 2.175 | 0.0033 | 0.0027 | 0.0040 | 2.103 to 2.292 | 0.0032 to 0.0062 |
| Zr–Cl | 4 | 2.336 | 0.0000 | 0.0017 | 0.0023 | 2.336 to 2.336 | 0.0023 to 0.0023 |

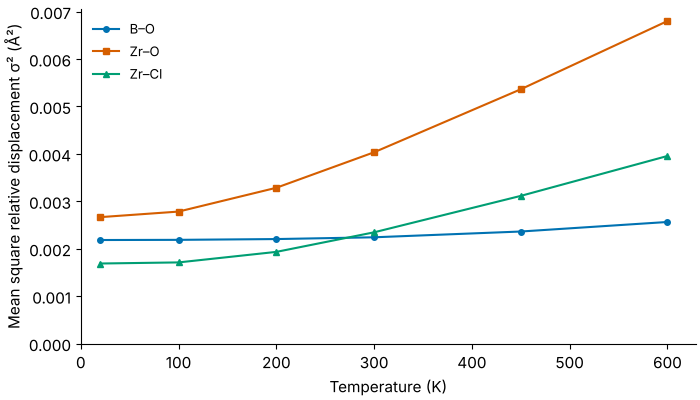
The mean σ² of each kind of near contact in S2. A stiff bond has a small value that rises slowly.

#### Pair distribution

Every pair within 13.5 Å adds a Gaussian of variance σ² at its distance. With ρᵢⱼ(r) the pairs of two elements per Å and per atom, each counted from both of its atoms, ρ the atoms per Å³ and w an element's weight, G(r) = Σ wᵢ·wⱼ·ρᵢⱼ(r)/(⟨w⟩²·r) − 4πr·ρ. Here ρ = 1/15.023. For X-rays w is taken as the atomic number, and for neutrons it is the natural element's scattering length in pymatgen's table. At 300 K, in 1/Å²:

| r (Å) | X-rays | neutrons |
| --- | --- | --- |
| 1.20 | −1.00 | −1.00 |
| 1.30 | −0.71 | 0.29 |
| 1.40 | −0.17 | 2.49 |
| 1.50 | −1.22 | −1.14 |
| 1.60 | −1.34 | −1.34 |
| 1.70 | −1.42 | −1.42 |
| 1.80 | −1.51 | −1.51 |
| 1.90 | −1.59 | −1.59 |
| 2.00 | −1.13 | −1.34 |
| 2.10 | 3.84 | 1.71 |
| 2.20 | 4.58 | 2.61 |
| 2.30 | 2.98 | 1.12 |
| 2.40 | 0.60 | 0.53 |
| 2.50 | −1.44 | −0.61 |
| 2.60 | −1.14 | −0.67 |
| 2.70 | −1.15 | −0.14 |
| 2.80 | −1.70 | −0.61 |
| 2.90 | −1.86 | −0.85 |
| 3.00 | −1.64 | −0.55 |
| 3.10 | −0.95 | 0.33 |
| 3.20 | −1.25 | 0.06 |
| 3.30 | −1.19 | 0.16 |
| 3.40 | 0.67 | 1.21 |
| 3.50 | 5.66 | 1.48 |
| 3.60 | 1.51 | 0.03 |
| 3.70 | −1.70 | −0.37 |
| 3.80 | −1.52 | −0.70 |
| 3.90 | 0.36 | 0.70 |
| 4.00 | 2.45 | 2.84 |
| 4.10 | 2.04 | 2.51 |
| 4.20 | 0.38 | 1.06 |
| 4.30 | 0.05 | 0.26 |
| 4.40 | 0.29 | 0.01 |
| 4.50 | −0.96 | −0.64 |
| 4.60 | −0.76 | −0.19 |
| 4.70 | −0.23 | 0.15 |
| 4.80 | −1.10 | −0.55 |
| 4.90 | −1.87 | −0.77 |
| 5.00 | −2.20 | −0.62 |
| 5.10 | −2.61 | −1.34 |
| 5.20 | −1.39 | −1.84 |
| 5.30 | 5.12 | −0.28 |
| 5.40 | 7.35 | 0.74 |
| 5.50 | 2.36 | 0.34 |
| 5.60 | 1.91 | 1.14 |
| 5.70 | 2.93 | 1.42 |
| 5.80 | −0.81 | −0.64 |
| 5.90 | −2.91 | −1.49 |
| 6.00 | −2.64 | −0.87 |
| 6.10 | −2.21 | −0.47 |
| 6.20 | −2.64 | −0.91 |
| 6.30 | −3.19 | −1.46 |
| 6.40 | −1.19 | −0.82 |
| 6.50 | 0.72 | 0.38 |
| 6.60 | −0.08 | 0.54 |
| 6.70 | −0.25 | 0.09 |
| 6.80 | 0.44 | 0.38 |
| 6.90 | 0.55 | 0.77 |
| 7.00 | 0.05 | 0.55 |
| 7.10 | 0.00 | 0.20 |
| 7.20 | 0.88 | 0.61 |
| 7.30 | 1.57 | 0.51 |
| 7.40 | 0.72 | −0.24 |
| 7.50 | −0.20 | −0.23 |
| 7.60 | −0.05 | 0.33 |
| 7.70 | −0.14 | −0.09 |
| 7.80 | 0.41 | −0.51 |
| 7.90 | −1.26 | −1.45 |
| 8.00 | −3.08 | −2.00 |

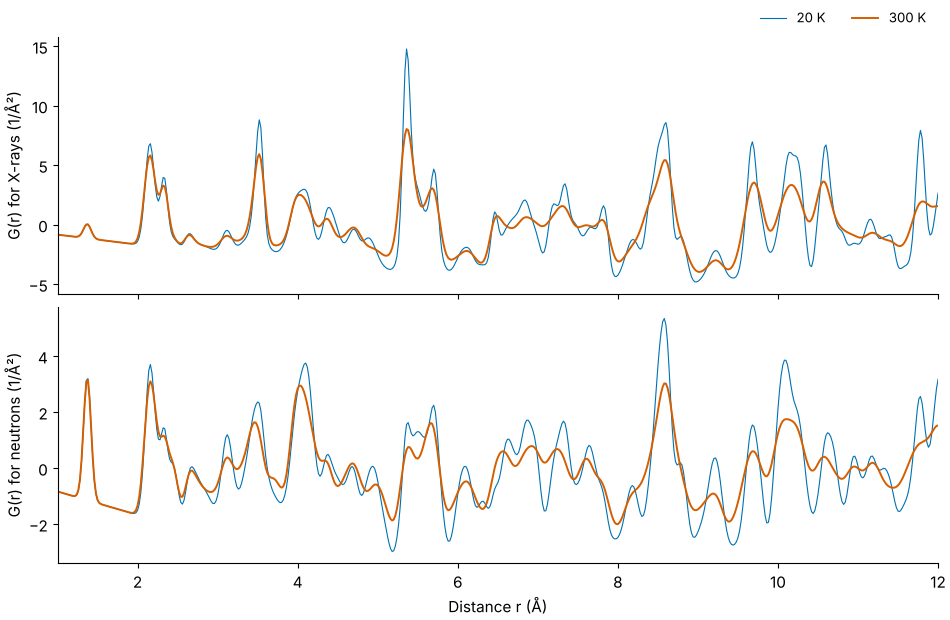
The reduced pair distribution function of S2 at 20 and 300 K, weighted for X-rays and for neutrons. The peaks' widths come from harmonic vibration alone, with no instrument's blur.

#### Kinetic energies and isotopes

An atom's kinetic energy K is half of its share of every mode's energy, and its mean force constant is its mass times its mean square angular frequency. K exceeds the classical 3kT/2 by an amount that, when hot, goes as the force constant over the mass, so among one element's sites the stiffest draws the heavy isotopes most. Modes too soft to count elsewhere are given their classical energy here. For a nominal isotope one unit heavier than the element's mean mass m, whether or not it has one, ln β = (K/kT − 3/2)/(m + 1), to first order in the mass. For the first site below at 300 K that is (88.974/25.852 − 1.5)/(10.81 + 1) = 164.41×10⁻³. Between two phases at equilibrium the difference of their 1000 ln β is the vibrational part of the fractionation, per thousand. In the heaviest elements the nucleus's size matters more.

| Element | Atoms | Nearest neighbour (Å) | K at 20 K (meV) | K at 300 K | K at 600 K | Force constant (N/m) | 1000 ln β at 300 K | At 600 K |
| --- | --- | --- | --- | --- | --- | --- | --- | --- |
| B | 4 | 1.369 | 83.680 | 88.974 | 109.396 | 615 | 164.41 | 52.14 |
| O | 8 | 1.376 | 48.860 | 61.209 | 90.795 | 363 | 51.04 | 15.06 |
| O | 4 | 1.369 | 48.938 | 60.382 | 90.136 | 343 | 49.16 | 14.31 |
| Cl | 4 | 2.336 | 15.313 | 41.982 | 79.220 | 95 | 3.40 | 0.88 |
| Zr | 4 | 2.103 | 21.927 | 43.890 | 80.240 | 396 | 2.14 | 0.56 |

### Limits

As a test, six supercells were drawn from the harmonic phonons' own distribution of displacements, with zero-point motion. This is the rms force that the harmonic constants miss in them, as a share of the whole, at the first of 100, 300 and 600 K where it passes 40%. The test's supercell is smaller than the phonons', and has harmonic constants of its own. A large share need not shift an element's mean frequency much.

| T (K) | All atoms of S2 | B | O | Cl | Zr |
| --- | --- | --- | --- | --- | --- |
| 600 | 29% | 25% | 27% | 50% | 34% |

The motion is harmonic, so the peaks are symmetric. These values have no error bar of their own. With the force constants interpolated between the supercell's own wave vectors, S2 has imaginary modes down to 0.35i THz, which are left out of any sum that meets them. At q = (−1/16, −1/16, 1/8) in the conventional cell's reciprocal axes, interpolation gives 0.35i THz, and a supercell that holds that wave vector gives 0.40 THz. So that mode is an artefact of the interpolation. False softness tends to overstate the atoms' thermal motion, and makes other values that hang on the lowest modes less sure. For Cl in S2 50% of the rms force isn't harmonic at 600 K, so that element's motion is rough from there. No separate long-range electric term is added to the phonons, so the splitting of longitudinal from transverse optical modes is missing at Γ and rough near it. Neutrons are strongly absorbed by natural B, and that absorption is left out.
